# Simulated properties of V2Fe5Te2S8, polymorph S364

The nominal charges in V2Fe5Te2S8 are V +5, Fe +2, Te -2 and S -2. A structure search gave the polymorphs and their orderings their names. “The learned potential” is the interatomic potential of that search. These logs supplement a report on the compound, whose other calculations supply the inputs that aren't derived here.

S364, an ordered state, as relaxed in r²SCAN+rVV10 with no U, in fractional coordinates:
Cm; a 28.796, b 3.416, c 6.184, α 90.0, β 94.6, γ 90.0
V 2a 0.424 0.000 0.565
V 2a 0.329 0.500 0.009
Fe 2a 0.494 0.500 0.439
Fe 2a 0.322 0.000 0.607
Fe 2a 0.115 0.000 0.147
Fe 2a 0.047 0.500 0.265
Fe 2a 0.235 0.500 0.025
Te 2a 0.177 0.500 0.322
Te 2a 0.175 0.000 0.855
S 2a 0.464 0.000 0.235
S 2a 0.467 0.500 0.758
S 2a 0.368 0.500 0.401
S 2a 0.378 0.000 0.894
S 2a 0.077 0.000 0.471
S 2a 0.079 0.500 0.952
S 2a 0.272 0.500 0.712
S 2a 0.280 0.000 0.192
V has 6 S at 2.36–2.58 Å; Fe has 4 or 6 Te/S at 2.18–2.74 Å.
By those neighbours, the V polyhedra share corners and edges with one another and form sheets; the Fe polyhedra share corners and edges with one another and form sheets. All the bonds between cations and anions together form a three-dimensional network.

A calculation below may use another cell or other axes, or relax the structure again.

## Thermal expansion and heat capacity of polymorph S364

The phonons here are calculated in the learned interatomic potential that was used for the structure search.

A harmonic crystal doesn't expand. A real one does because its frequencies change with strain, so that straining it can lower the phonons' free energy at the cost of some elastic energy. Two routes are taken. The first expands to first order about the static structure, which gives every direction. The second finds the least of the free energy over several volumes, which also gives the bulk modulus against temperature, but it keeps the static shape of the cell at each volume. Neither includes the change of frequency that the phonons' own amplitudes bring.

### Polymorph S364

The structure (Cm, 17 atoms) was taken from DFT and relaxed again in the learned potential, since phonons need a structure at rest in the forces that are used. Its volume went from 17.832 to 17.047 Å³ per atom, a change of −4.4%, and the furthest that an atom moved within the cell was 0.120 Å. The conventional cell is then a = 28.435, b = 3.361 and c = 6.089 Å, with α = 90.0°, β = 95.1° and γ = 90.0°.

The force constants come from moving each of the 17 atoms of the primitive cell by ±0.02 Å along three axes, in a supercell of 2244 atoms whose shortest repeat is 36.1 Å. On a mesh of 20×10×4 wave vectors, which avoids Γ, the frequencies reach 13.10 THz and average 6.68 THz. The lowest is 0.32 THz, so none is imaginary.

The mesh's modes are spread as follows, per atom of the crystal. Each mode is divided among the elements by their shares of its kinetic energy.

| Frequency (THz) | All | S | V | Fe | Te |
| --- | --- | --- | --- | --- | --- |
| 0.00 to 0.44 | 0.0012 | 0.0003 | 0.0001 | 0.0004 | 0.0003 |
| 0.44 to 0.87 | 0.0051 | 0.0014 | 0.0005 | 0.0016 | 0.0017 |
| 0.87 to 1.31 | 0.0207 | 0.0047 | 0.0015 | 0.0063 | 0.0083 |
| 1.31 to 1.75 | 0.0435 | 0.0088 | 0.0026 | 0.0130 | 0.0191 |
| 1.75 to 2.18 | 0.0788 | 0.0153 | 0.0044 | 0.0240 | 0.0350 |
| 2.18 to 2.62 | 0.1262 | 0.0250 | 0.0100 | 0.0404 | 0.0508 |
| 2.62 to 3.06 | 0.1612 | 0.0347 | 0.0242 | 0.0503 | 0.0520 |
| 3.06 to 3.49 | 0.1601 | 0.0328 | 0.0160 | 0.0555 | 0.0558 |
| 3.49 to 3.93 | 0.1671 | 0.0353 | 0.0224 | 0.0535 | 0.0559 |
| 3.93 to 4.37 | 0.1393 | 0.0337 | 0.0437 | 0.0381 | 0.0238 |
| 4.37 to 4.81 | 0.1415 | 0.0441 | 0.0374 | 0.0439 | 0.0160 |
| 4.81 to 5.24 | 0.0847 | 0.0270 | 0.0200 | 0.0298 | 0.0079 |
| 5.24 to 5.68 | 0.1135 | 0.0331 | 0.0291 | 0.0439 | 0.0074 |
| 5.68 to 6.12 | 0.0816 | 0.0290 | 0.0153 | 0.0335 | 0.0038 |
| 6.12 to 6.55 | 0.1604 | 0.0577 | 0.0160 | 0.0813 | 0.0054 |
| 6.55 to 6.99 | 0.1226 | 0.0510 | 0.0082 | 0.0581 | 0.0054 |
| 6.99 to 7.43 | 0.0982 | 0.0520 | 0.0046 | 0.0393 | 0.0024 |
| 7.43 to 7.86 | 0.0624 | 0.0507 | 0.0030 | 0.0085 | 0.0002 |
| 7.86 to 8.30 | 0.1782 | 0.1359 | 0.0100 | 0.0319 | 0.0005 |
| 8.30 to 8.74 | 0.1396 | 0.1024 | 0.0087 | 0.0281 | 0.0004 |
| 8.74 to 9.17 | 0.1610 | 0.1141 | 0.0142 | 0.0324 | 0.0003 |
| 9.17 to 9.61 | 0.1887 | 0.1436 | 0.0152 | 0.0296 | 0.0003 |
| 9.61 to 10.05 | 0.0947 | 0.0698 | 0.0084 | 0.0163 | 0.0001 |
| 10.05 to 10.48 | 0.1450 | 0.1020 | 0.0157 | 0.0272 | 0.0001 |
| 10.48 to 10.92 | 0.0551 | 0.0384 | 0.0047 | 0.0121 | 0.0000 |
| 10.92 to 11.36 | 0.0553 | 0.0373 | 0.0053 | 0.0127 | 0.0000 |
| 11.36 to 11.79 | 0.0751 | 0.0475 | 0.0082 | 0.0194 | 0.0000 |
| 11.79 to 12.23 | 0.0213 | 0.0126 | 0.0005 | 0.0082 | 0.0000 |
| 12.23 to 12.67 | 0.0522 | 0.0309 | 0.0005 | 0.0208 | 0.0000 |
| 12.67 to 13.10 | 0.0654 | 0.0406 | 0.0026 | 0.0223 | 0.0000 |

#### Heat capacity and entropy

With x = hν/kT, a mode adds k·x²eˣ/(eˣ − 1)² to the heat capacity, k[x/(eˣ − 1) − ln(1 − e⁻ˣ)] to the entropy, and hν/2 + kT ln(1 − e⁻ˣ) to the free energy. These are averaged over the mesh, and given per atom. The mean square frequency is 54.13 THz², which corresponds to a Debye temperature of (h/k)·√(5⟨ν²⟩/3) = 456 K.

| T (K) | Free energy (meV) | Energy (meV) | Entropy (k) | Cv (k) | Cv (J/(g K)) |
| --- | --- | --- | --- | --- | --- |
| 0 | 41.46 | 41.46 | 0.0000 | 0.0000 | 0.0000 |
| 30 | 41.40 | 41.61 | 0.0802 | 0.2198 | 0.0348 |
| 40 | 41.30 | 41.88 | 0.1677 | 0.4000 | 0.0633 |
| 50 | 41.11 | 42.30 | 0.2774 | 0.5908 | 0.0935 |
| 75 | 40.17 | 44.09 | 0.6067 | 1.0599 | 0.1678 |
| 100 | 38.47 | 46.83 | 0.9698 | 1.4713 | 0.2329 |
| 125 | 35.99 | 50.37 | 1.3350 | 1.7997 | 0.2849 |
| 150 | 32.73 | 54.53 | 1.6863 | 2.0500 | 0.3246 |
| 200 | 24.05 | 64.14 | 2.3257 | 2.3800 | 0.3768 |
| 250 | 12.81 | 74.84 | 2.8792 | 2.5716 | 0.4071 |
| 300 | −0.65 | 86.19 | 3.3592 | 2.6891 | 0.4257 |
| 350 | −16.05 | 97.95 | 3.7798 | 2.7652 | 0.4378 |
| 400 | −33.15 | 109.98 | 4.1527 | 2.8169 | 0.4460 |
| 450 | −51.78 | 122.21 | 4.4867 | 2.8535 | 0.4518 |
| 500 | −71.77 | 134.56 | 4.7888 | 2.8802 | 0.4560 |
| 600 | −115.38 | 159.55 | 5.3173 | 2.9158 | 0.4616 |
| 700 | −163.19 | 184.77 | 5.7686 | 2.9377 | 0.4651 |
| 800 | −214.63 | 210.16 | 6.1619 | 2.9521 | 0.4674 |
| 900 | −269.26 | 235.64 | 6.5102 | 2.9620 | 0.4689 |
| 1000 | −326.73 | 261.20 | 6.8226 | 2.9691 | 0.4701 |

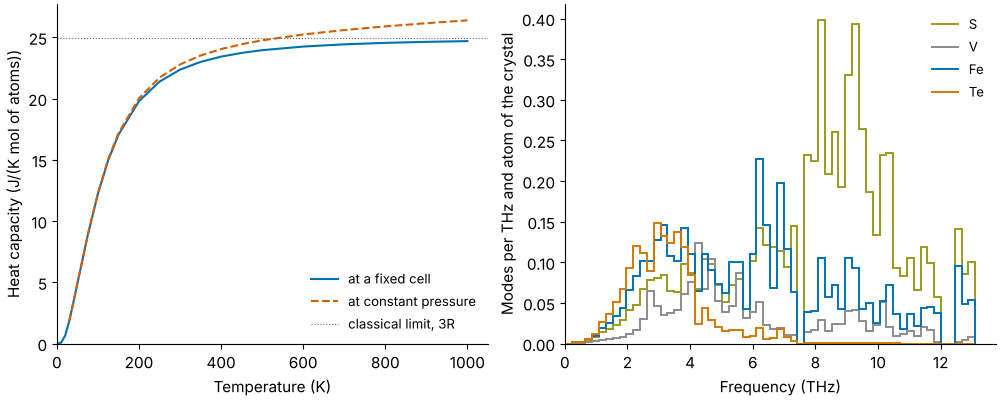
The lattice's heat capacity in S364 (left), and the density of the phonons from which it comes, divided among the elements by their shares of each mode's kinetic energy (right).

#### Stiffness

The cell was strained by ±0.6% in each of the six Voigt directions, with shears as engineering strains, and its atoms were relaxed each time. x, y and z are the Cartesian axes in which the conventional cell's unit vectors are a = (1.000, 0.000, 0.000), b = (0.000, 1.000, 0.000), c = (−0.088, 0.000, 0.996). Stresses are in GPa, and positive in tension.

| Strain | xx | yy | zz | yz | xz | xy | Energy (meV/atom) | Largest shift (Å) |
| --- | --- | --- | --- | --- | --- | --- | --- | --- |
| +xx | 0.674 | 0.165 | 0.181 | 0.000 | −0.133 | 0.000 | 0.217 | 0.013 |
| −xx | −0.713 | −0.185 | −0.193 | 0.000 | 0.140 | 0.000 | 0.226 | 0.012 |
| +yy | 0.171 | 0.536 | 0.139 | 0.000 | −0.027 | 0.000 | 0.172 | 0.008 |
| −yy | −0.180 | −0.543 | −0.144 | 0.000 | 0.028 | 0.000 | 0.173 | 0.008 |
| +zz | 0.185 | 0.138 | 0.509 | 0.000 | −0.043 | 0.000 | 0.164 | 0.009 |
| −zz | −0.191 | −0.144 | −0.543 | 0.000 | 0.041 | 0.000 | 0.172 | 0.009 |
| +yz | −0.001 | −0.001 | −0.003 | 0.189 | 0.001 | −0.068 | 0.060 | 0.009 |
| −yz | −0.001 | −0.001 | −0.003 | −0.189 | 0.001 | 0.068 | 0.060 | 0.009 |
| +xz | −0.141 | −0.029 | −0.043 | 0.000 | 0.201 | 0.000 | 0.064 | 0.010 |
| −xz | 0.133 | 0.026 | 0.042 | 0.000 | −0.206 | 0.000 | 0.066 | 0.010 |
| +xy | −0.003 | −0.003 | −0.002 | −0.068 | 0.001 | 0.343 | 0.109 | 0.008 |
| −xy | −0.003 | −0.003 | −0.002 | 0.068 | 0.001 | −0.343 | 0.110 | 0.008 |

Each column of the stiffness is the difference between two such stresses over 0.012. So C₁₁ = (0.674 − (−0.713))/0.012 = 115.6 GPa. Making the matrix symmetric and giving it the relaxed structure's symmetry changes no entry by more than 0.1 GPa.

| C (GPa) | xx | yy | zz | yz | xz | xy |
| --- | --- | --- | --- | --- | --- | --- |
| xx | 115.6 | 29.3 | 31.2 | 0.0 | −22.8 | 0.0 |
| yy | 29.3 | 90.0 | 23.5 | 0.0 | −4.6 | 0.0 |
| zz | 31.2 | 23.5 | 87.6 | 0.0 | −7.0 | 0.0 |
| yz | 0.0 | 0.0 | 0.0 | 31.5 | 0.0 | −11.3 |
| xz | −22.8 | −4.6 | −7.0 | 0.0 | 33.9 | 0.0 |
| xy | 0.0 | 0.0 | 0.0 | −11.3 | 0.0 | 57.1 |

Its least eigenvalue is 27.3 GPa, so it resists every strain. Its inverse is the compliance S, and one over the sum of S's upper left nine entries is the static bulk modulus under even pressure, 47.1 GPa.

#### Grüneisen parameters

The force constants were calculated again in each of the twelve strained cells. A mode with eigenvector e and angular frequency ω then has γᵢ = −⟨e|∂D/∂εᵢ|e⟩/(2ω²) = −∂ln ω/∂εᵢ, where D is the dynamical matrix, and its volume parameter is the mean of γ along x, y and z. The optical modes at Γ are these. Each tensor is given the relaxed structure's symmetry, since a supercell can have less. Modes within 0.005 THz share their mean. No separate long-range electric term is added to the phonons, so the splitting of longitudinal from transverse optical modes is missing at Γ and rough near it.

| Mode | THz | Mostly | γ xx | γ yy | γ zz | γ volume |
| --- | --- | --- | --- | --- | --- | --- |
| 4 | 1.70 | Te 32% | 2.48 | 1.03 | 1.56 | 1.69 |
| 5 | 1.86 | Fe 45% | 2.11 | 0.74 | 0.81 | 1.22 |
| 6 | 2.00 | Fe 42% | 1.55 | 2.00 | 0.68 | 1.41 |
| 7 | 2.22 | Te 44% | 2.39 | 0.78 | 0.80 | 1.32 |
| 8 | 2.82 | Te 49% | 4.38 | 2.39 | 1.19 | 2.65 |
| 9 | 2.92 | Te 58% | 1.89 | 2.17 | 1.42 | 1.82 |
| 10 | 3.09 | Fe 39% | 2.00 | 0.88 | 1.62 | 1.50 |
| 11 | 3.24 | V 29% | 1.72 | 2.86 | 1.41 | 2.00 |
| 12 | 3.28 | Fe 46% | 3.60 | 1.45 | 1.38 | 2.14 |
| 13 | 3.53 | Fe 33% | 1.78 | 0.87 | 1.08 | 1.24 |
| 14 | 3.95 | Te 71% | 2.09 | 1.01 | 2.30 | 1.80 |
| 15 | 3.98 | V 40% | 1.93 | 1.57 | 0.81 | 1.44 |
| 16 | 4.11 | Fe 32% | 1.32 | 0.94 | 2.05 | 1.44 |
| 17 | 4.39 | S 38% | 2.30 | 0.46 | 1.05 | 1.27 |
| 18 | 4.78 | S 38% | 1.60 | 0.71 | 2.11 | 1.47 |
| 19 | 4.80 | Fe 45% | 2.25 | 1.11 | 0.91 | 1.42 |
| 20 | 5.00 | Fe 40% | 1.25 | 1.61 | 1.18 | 1.34 |
| 21 | 5.55 | Fe 50% | 1.44 | 0.58 | 0.43 | 0.82 |
| 22 | 5.65 | V 55% | 2.81 | 1.78 | 1.86 | 2.15 |
| 23 | 6.02 | Fe 45% | 1.59 | 0.74 | 1.18 | 1.17 |
| 24 | 6.10 | S 52% | 1.82 | 0.89 | 0.93 | 1.21 |
| 25 | 6.43 | Fe 61% | 1.85 | 1.14 | 1.61 | 1.53 |
| 26 | 6.47 | S 82% | 1.25 | 1.74 | 0.59 | 1.19 |
| 27 | 6.78 | Fe 55% | 2.32 | 1.10 | 0.89 | 1.44 |
| 28 | 6.93 | Fe 46% | 2.46 | 1.45 | 0.73 | 1.55 |
| 29 | 7.27 | Fe 48% | 2.55 | 1.20 | 0.78 | 1.51 |
| 30 | 7.83 | S 72% | 0.94 | 0.85 | 0.72 | 0.84 |
| 31 | 8.06 | S 71% | 1.18 | 0.77 | 0.55 | 0.83 |
| 32 | 8.13 | S 67% | 2.25 | 0.69 | 1.51 | 1.48 |
| 33 | 8.17 | S 63% | 0.69 | 1.07 | 0.74 | 0.84 |
| 34 | 8.25 | S 82% | 1.97 | 0.91 | 1.49 | 1.46 |
| 35 | 8.54 | S 75% | 1.21 | 0.68 | 1.06 | 0.98 |
| 36 | 8.75 | S 71% | 1.87 | 0.81 | 0.89 | 1.19 |
| 37 | 8.90 | S 68% | 1.09 | 1.18 | 1.06 | 1.11 |
| 38 | 9.08 | S 58% | 1.69 | 1.94 | 1.05 | 1.56 |
| 39 | 9.19 | S 61% | 0.95 | 1.44 | 1.06 | 1.15 |
| 40 | 9.28 | S 71% | 0.69 | 0.95 | 0.98 | 0.88 |
| 41 | 9.45 | S 67% | 1.24 | 0.64 | 1.03 | 0.97 |
| 42 | 9.64 | S 78% | 0.97 | 0.91 | 1.31 | 1.06 |
| 43 | 9.96 | S 82% | 0.46 | 0.63 | 1.06 | 0.72 |
| 44 | 10.16 | S 53% | 1.21 | 1.62 | 0.87 | 1.23 |
| 45 | 10.52 | S 76% | 1.42 | 1.10 | 1.08 | 1.20 |
| 46 | 10.53 | S 57% | 1.42 | 1.10 | 1.08 | 1.20 |
| 47 | 10.94 | S 57% | 1.30 | 1.03 | 0.82 | 1.05 |
| 48 | 11.38 | S 66% | 1.35 | 1.05 | 0.62 | 1.01 |
| 49 | 11.80 | S 64% | 0.90 | 1.38 | 0.87 | 1.05 |
| 50 | 12.61 | S 60% | 1.14 | 0.80 | 0.66 | 0.87 |
| 51 | 13.04 | S 61% | 0.73 | 0.78 | 0.55 | 0.68 |

Over the whole mesh, with the branches numbered by frequency at each wave vector:

| Branch | Range (THz) | Mean γ | Its standard deviation | Heat capacity at 300 K (k) | Mostly |
| --- | --- | --- | --- | --- | --- |
| 1 | 0.32 to 2.27 | 0.63 | 0.69 | 0.993 | Te 56% |
| 2 | 0.38 to 2.49 | 0.85 | 0.67 | 0.992 | Te 51% |
| 3 | 0.54 to 2.76 | 0.97 | 0.72 | 0.990 | Te 49% |
| 4 | 1.23 to 2.93 | 1.77 | 0.51 | 0.988 | Fe 33% |
| 5 | 1.44 to 3.02 | 1.30 | 0.38 | 0.986 | Fe 32% |
| 6 | 2.00 to 3.17 | 1.32 | 0.33 | 0.984 | Fe 35% |
| 7 | 2.25 to 3.29 | 1.15 | 0.43 | 0.982 | Fe 36% |
| 8 | 2.49 to 3.46 | 1.37 | 0.40 | 0.980 | Te 36% |
| 9 | 2.72 to 3.57 | 1.35 | 0.32 | 0.979 | Te 46% |
| 10 | 2.83 to 3.72 | 1.24 | 0.48 | 0.977 | Te 38% |
| 11 | 3.16 to 3.80 | 1.14 | 0.54 | 0.974 | Te 35% |
| 12 | 3.36 to 3.90 | 1.32 | 0.33 | 0.971 | Fe 35% |
| 13 | 3.53 to 4.07 | 1.37 | 0.23 | 0.969 | Fe 32% |
| 14 | 3.73 to 4.22 | 1.71 | 0.39 | 0.966 | V 33% |
| 15 | 3.82 to 4.42 | 1.29 | 0.36 | 0.963 | V 37% |
| 16 | 3.96 to 4.58 | 1.52 | 0.22 | 0.960 | Fe 33% |
| 17 | 4.41 to 4.82 | 1.36 | 0.14 | 0.956 | S 31% |
| 18 | 4.54 to 5.24 | 1.39 | 0.14 | 0.952 | S 33% |
| 19 | 4.77 to 5.34 | 1.23 | 0.17 | 0.948 | Fe 38% |
| 20 | 4.82 to 5.47 | 1.82 | 0.28 | 0.943 | Fe 43% |
| 21 | 5.40 to 5.66 | 1.35 | 0.27 | 0.937 | Fe 35% |
| 22 | 5.59 to 6.01 | 1.34 | 0.17 | 0.930 | Fe 37% |
| 23 | 5.98 to 6.21 | 1.28 | 0.10 | 0.924 | Fe 49% |
| 24 | 6.09 to 6.35 | 1.26 | 0.06 | 0.921 | Fe 51% |
| 25 | 6.25 to 6.50 | 1.38 | 0.04 | 0.917 | Fe 55% |
| 26 | 6.39 to 6.76 | 1.29 | 0.07 | 0.912 | S 59% |
| 27 | 6.76 to 6.94 | 1.49 | 0.10 | 0.906 | Fe 60% |
| 28 | 6.86 to 7.12 | 1.38 | 0.11 | 0.901 | Fe 51% |
| 29 | 7.06 to 7.41 | 1.17 | 0.16 | 0.894 | S 62% |
| 30 | 7.70 to 7.93 | 1.11 | 0.16 | 0.880 | S 80% |
| 31 | 7.82 to 8.07 | 1.19 | 0.13 | 0.876 | S 82% |
| 32 | 8.04 to 8.23 | 1.17 | 0.16 | 0.870 | S 74% |
| 33 | 8.10 to 8.41 | 1.07 | 0.14 | 0.867 | S 75% |
| 34 | 8.19 to 8.54 | 1.11 | 0.07 | 0.862 | S 69% |
| 35 | 8.22 to 8.78 | 1.00 | 0.10 | 0.858 | S 77% |
| 36 | 8.59 to 8.94 | 1.07 | 0.11 | 0.852 | S 75% |
| 37 | 8.76 to 9.05 | 1.06 | 0.14 | 0.846 | S 71% |
| 38 | 9.01 to 9.32 | 1.18 | 0.21 | 0.840 | S 72% |
| 39 | 9.14 to 9.39 | 1.09 | 0.15 | 0.837 | S 72% |
| 40 | 9.17 to 9.55 | 1.15 | 0.19 | 0.834 | S 74% |
| 41 | 9.27 to 9.59 | 1.07 | 0.18 | 0.831 | S 77% |
| 42 | 9.54 to 9.77 | 1.06 | 0.07 | 0.824 | S 76% |
| 43 | 9.68 to 10.00 | 1.04 | 0.19 | 0.816 | S 73% |
| 44 | 10.04 to 10.28 | 0.95 | 0.14 | 0.806 | S 69% |
| 45 | 10.22 to 10.52 | 1.00 | 0.14 | 0.800 | S 69% |
| 46 | 10.39 to 10.53 | 1.18 | 0.11 | 0.796 | S 71% |
| 47 | 10.75 to 11.12 | 1.03 | 0.03 | 0.779 | S 70% |
| 48 | 11.19 to 11.53 | 1.07 | 0.02 | 0.764 | S 66% |
| 49 | 11.57 to 11.89 | 1.13 | 0.06 | 0.751 | S 61% |
| 50 | 12.50 to 12.72 | 0.89 | 0.03 | 0.721 | S 59% |
| 51 | 12.76 to 13.10 | 0.71 | 0.01 | 0.708 | S 62% |

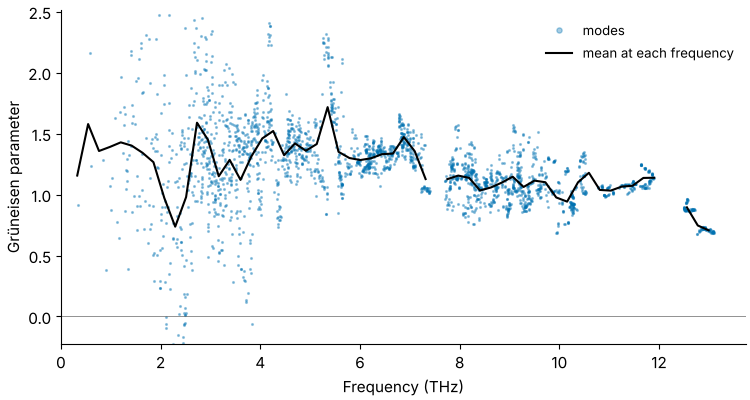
The volume Grüneisen parameters of 2,500 modes of S364 picked at random from the mesh, of which 17 lie outside the plot. A positive one softens as the crystal swells. Modes with a negative one hold 0.9% of the heat capacity at 300 K.

#### Expansion to first order

Warming at a fixed cell builds up a thermal pressure, positive in compression, whose slope with temperature is Σ c·γᵢ/V over the modes, where c is a mode's heat capacity. Letting the cell yield turns that into α = S·Σ c·γ/V. At 300 K, Cv = 2.6891 k per atom and V = 17.047 Å³ per atom, so Cv/V = 2.1779 MPa/K.

| Direction | γ, weighted by heat capacity | Thermal pressure's slope (MPa/K) | α (10⁻⁶/K) |
| --- | --- | --- | --- |
| xx | 1.427 | 3.108 | 19.54 |
| yy | 1.118 | 2.435 | 16.78 |
| zz | 1.096 | 2.388 | 16.31 |
| yz | 0.000 | 0.000 | 0.00 |
| xz | −0.188 | −0.410 | 6.70 |
| xy | 0.000 | 0.000 | 0.00 |

The first three add up to a volume coefficient of 52.6×10⁻⁶/K, and the shears are engineering strains. The tensor's principal values are 14.2, 16.8, 21.6×10⁻⁶/K. Zero-point motion alone swells the static cell by 0.88% in volume. The heat capacity at constant pressure adds T·V·α·C·α, which is 0.0510 k per atom at 300 K.

| T (K) | γ = αBV/Cv | α along a (10⁻⁶/K) | along b | along c | α volume | Volume over the static one (%) | Cp (J/(K mol of atoms)) |
| --- | --- | --- | --- | --- | --- | --- | --- |
| 30 | 1.259 | 1.26 | 1.09 | 2.24 | 4.76 | 0.887 | 1.828 |
| 40 | 1.245 | 2.49 | 2.11 | 3.72 | 8.57 | 0.894 | 3.327 |
| 50 | 1.237 | 3.96 | 3.20 | 5.11 | 12.58 | 0.904 | 4.916 |
| 75 | 1.214 | 7.76 | 6.03 | 7.95 | 22.14 | 0.948 | 8.831 |
| 100 | 1.193 | 10.99 | 8.65 | 10.09 | 30.19 | 1.014 | 12.279 |
| 125 | 1.176 | 13.44 | 10.81 | 11.68 | 36.42 | 1.097 | 15.047 |
| 150 | 1.164 | 15.23 | 12.47 | 12.85 | 41.07 | 1.194 | 17.173 |
| 200 | 1.150 | 17.50 | 14.69 | 14.36 | 47.10 | 1.416 | 20.014 |
| 250 | 1.142 | 18.77 | 15.98 | 15.23 | 50.54 | 1.661 | 21.707 |
| 300 | 1.138 | 19.54 | 16.78 | 15.75 | 52.64 | 1.920 | 22.782 |
| 350 | 1.135 | 20.04 | 17.29 | 16.09 | 53.99 | 2.186 | 23.512 |
| 400 | 1.133 | 20.37 | 17.65 | 16.32 | 54.90 | 2.459 | 24.037 |
| 450 | 1.131 | 20.60 | 17.89 | 16.48 | 55.55 | 2.735 | 24.435 |
| 500 | 1.130 | 20.78 | 18.08 | 16.60 | 56.02 | 3.014 | 24.750 |
| 600 | 1.129 | 21.00 | 18.32 | 16.76 | 56.65 | 3.577 | 25.228 |
| 700 | 1.128 | 21.14 | 18.47 | 16.85 | 57.03 | 4.146 | 25.590 |
| 800 | 1.128 | 21.23 | 18.56 | 16.92 | 57.28 | 4.718 | 25.888 |
| 900 | 1.127 | 21.30 | 18.63 | 16.96 | 57.46 | 5.291 | 26.148 |
| 1000 | 1.127 | 21.34 | 18.68 | 16.99 | 57.58 | 5.867 | 26.384 |

Under 30 K the mesh is too coarse for the few modes that count.

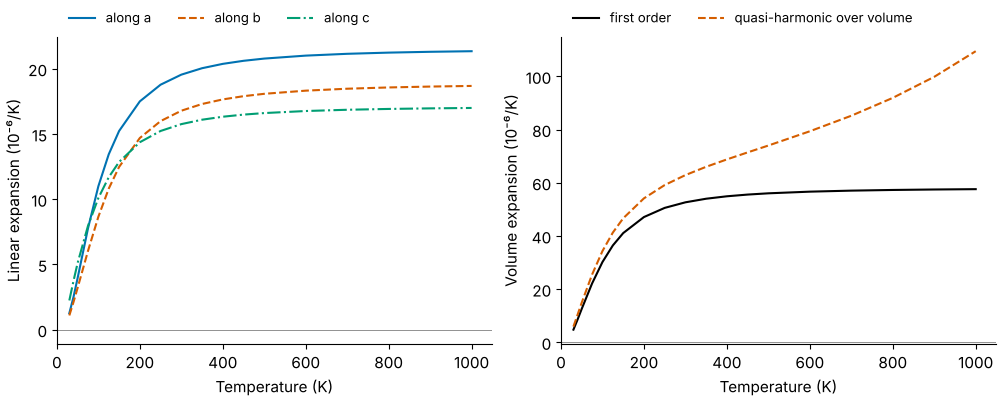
The coefficients of thermal expansion of S364, along the conventional cell's axes to first order (left) and of its volume (right). The quasi-harmonic curve ends where its least free energy leaves the volumes in the fit, or at 1,000 K.

#### The quasi-harmonic approximation over volume

At each of these volumes the cell's shape and the atoms were relaxed in the static potential, and the phonons were calculated again. Energies are in meV per atom, the static one being measured from the static minimum.

| Change (%) | Volume (Å³/atom) | Static energy | Static pressure (GPa) | Lowest mode (THz) | Mean (THz) | Phonons' free energy at 0 K | 300 K | 600 K | 900 K | In the fit |
| --- | --- | --- | --- | --- | --- | --- | --- | --- | --- | --- |
| −3.5 | 16.451 | 3.35 | 1.881 | 0.34 | 6.946 | 43.09 | 2.78 | −109.02 | −259.86 | yes |
| −2.0 | 16.706 | 1.05 | 1.016 | 0.34 | 6.831 | 42.38 | 1.32 | −111.71 | −263.83 | yes |
| −1.0 | 16.877 | 0.26 | 0.488 | 0.33 | 6.756 | 41.91 | 0.34 | −113.54 | −266.54 | yes |
| 0.0 | 17.047 | 0.00 | 0.000 | 0.33 | 6.683 | 41.46 | −0.65 | −115.38 | −269.26 | yes |
| 1.0 | 17.218 | 0.25 | −0.454 | 0.32 | 6.614 | 41.03 | −1.58 | −117.11 | −271.82 | yes |
| 2.0 | 17.388 | 0.96 | −0.875 | 0.31 | 6.546 | 40.61 | −2.52 | −118.87 | −274.42 | yes |
| 3.5 | 17.644 | 2.82 | −1.450 | 0.31 | 6.443 | 39.97 | −4.04 | −121.74 | −278.68 | yes |
| 5.0 | 17.900 | 5.55 | −1.954 | 0.29 | 6.341 | 39.33 | −5.69 | −124.86 | −283.31 | yes |
| 7.0 | 18.240 | 10.33 | −2.521 | 0.28 | 6.217 | 38.57 | −7.62 | −128.53 | −288.77 | yes |
| 9.5 | 18.667 | 17.82 | −3.088 | 0.26 | 6.081 | 37.72 | −9.77 | −132.60 | −294.81 | yes |

The static energy is fitted by a third-order Birch–Murnaghan curve, which gives the calculated pressures within 0.02 GPa, and the phonons' free energy by a parabola, which misses it at 300 K by at most 0.142 meV per atom. Their sum F is least at the equilibrium volume. There B = V·∂²F/∂V², α = (∂s/∂V)/B with s the entropy, and Cp = Cv + T·V·B·α².

| T (K) | Volume (Å³/atom) | B (GPa) | α volume (10⁻⁶/K) | The same to first order | Cp (J/(K mol of atoms)) |
| --- | --- | --- | --- | --- | --- |
| 0 | 17.1990 | 45.4 | 0.0 | 0.0 | 0.000 |
| 50 | 17.2034 | 45.3 | 14.9 | 12.6 | 5.014 |
| 75 | 17.2118 | 45.0 | 25.5 | 22.1 | 8.965 |
| 100 | 17.2251 | 44.7 | 34.3 | 30.2 | 12.432 |
| 125 | 17.2411 | 44.3 | 41.3 | 36.4 | 15.208 |
| 150 | 17.2605 | 43.8 | 46.6 | 41.1 | 17.336 |
| 200 | 17.3043 | 42.9 | 54.1 | 47.1 | 20.177 |
| 250 | 17.3530 | 42.0 | 59.1 | 50.5 | 21.875 |
| 300 | 17.4062 | 41.0 | 62.9 | 52.6 | 22.965 |
| 350 | 17.4627 | 40.0 | 66.0 | 54.0 | 23.718 |
| 400 | 17.5215 | 39.0 | 68.8 | 54.9 | 24.277 |
| 450 | 17.5830 | 38.0 | 71.4 | 55.5 | 24.717 |
| 500 | 17.6467 | 36.9 | 74.0 | 56.0 | 25.085 |
| 600 | 17.7830 | 34.8 | 79.3 | 56.6 | 25.705 |
| 700 | 17.9292 | 32.6 | 85.2 | 57.0 | 26.260 |
| 800 | 18.0888 | 30.3 | 91.9 | 57.3 | 26.819 |
| 900 | 18.2628 | 28.0 | 99.8 | 57.5 | 27.426 |
| 1000 | 18.4545 | 25.6 | 109.4 | 57.6 | 28.125 |

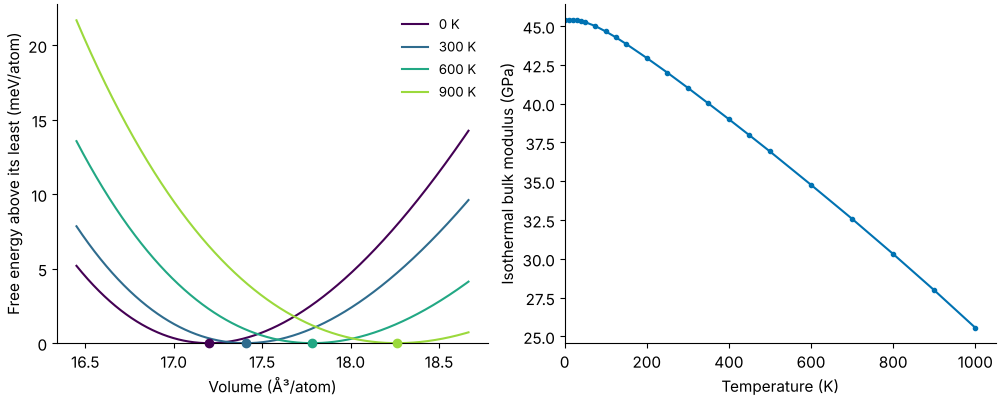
The fitted quasi-harmonic free energy of S364 against volume, each curve measured from its own lowest value, with a dot on each minimum that lies inside the range (left). The bulk modulus is the curvature at the minimum (right).

#### Error bars

The first-order calculation was repeated with a supercell of 1105 atoms, a mesh of 14×8×4 and strains of ±1.0%. Its lowest mode is 0.40 THz. At 300 K the two runs give the following.

| Run | α along a (10⁻⁶/K) | along b | along c | α volume | γ = αBV/Cv | Static B (GPa) | Cp (J/(K mol of atoms)) | Entropy (J/(K mol of atoms)) |
| --- | --- | --- | --- | --- | --- | --- | --- | --- |
| Main | 19.54 | 16.78 | 15.75 | 52.64 | 1.14 | 47.07 | 22.78 | 27.93 |
| Repeated | 19.12 | 18.39 | 15.21 | 53.31 | 1.15 | 47.15 | 22.79 | 27.93 |

The fit over volume was repeated without an outer volume.

| Fit | B (GPa) | α volume (10⁻⁶/K) |
| --- | --- | --- |
| All volumes | 41.02 | 62.87 |
| Without the smallest | 41.39 | 62.86 |
| Without the largest | 39.92 | 65.73 |

| Value | Source | Arithmetic | Change |
| --- | --- | --- | --- |
| Volume expansion, first order (10⁻⁶/K) | supercell, mesh and strain | 53.31 − 52.64 | 0.67 |
| Volume expansion, first order (10⁻⁶/K) | the two theories | 62.87 − 52.64 | 10.23 |
| Volume expansion, quasi-harmonic over volume (10⁻⁶/K) | the two theories | 52.64 − 62.87 | −10.23 |
| Volume expansion, quasi-harmonic over volume (10⁻⁶/K) | the fit's range | 65.73 − 62.87 | 2.86 |
| Grüneisen parameter, αBV/Cv | supercell, mesh and strain | 1.15 − 1.14 | 0.01 |
| Grüneisen parameter, αBV/Cv | the two theories | 10.23 × 0.0216, which is BV/Cv in 10⁶ K | 0.22 |
| Cp (J/(K mol of atoms)) | supercell, mesh and strain | 22.79 − 22.78 | 0.01 |
| Cp (J/(K mol of atoms)) | the expansion's bar | 2 × 10.25/52.64 × 0.42, which is Cp − Cv | 0.16 |
| Vibrational entropy (J/(K mol of atoms)) | supercell, mesh and strain | 27.93 − 27.93 | 0.00 |
| Static bulk modulus (GPa) | supercell, mesh and strain | 47.15 − 47.07 | 0.08 |
| Bulk modulus, quasi-harmonic over volume (GPa) | the fit's range | 39.92 − 41.02 | −1.10 |

A value's bar is the root of the sum of the squares of its changes, and at least one in the last place that is printed.

### The polymorph's values

| At 300 K | Value | Error bar | The bar covers |
| --- | --- | --- | --- |
| Volume expansion, first order (10⁻⁶/K) | 52.6 | ±10.3 | supercell, mesh and strain; the two theories |
| Volume expansion, quasi-harmonic over volume (10⁻⁶/K) | 62.9 | ±10.6 | the two theories; the fit's range |
| Grüneisen parameter, αBV/Cv | 1.14 | ±0.22 | supercell, mesh and strain; the two theories |
| Cp (J/(K mol of atoms)) | 22.78 | ±0.16 | supercell, mesh and strain; the expansion's bar |
| Vibrational entropy (J/(K mol of atoms)) | 27.93 | ±0.01 | supercell, mesh and strain |
| Static bulk modulus (GPa) | 47.1 | ±0.1 | supercell, mesh and strain |
| Bulk modulus, quasi-harmonic over volume (GPa) | 41.0 | ±1.1 | the fit's range |
| Cp (J/(g K)) | 0.434 | ±0.003 | supercell, mesh and strain; the expansion's bar |
| Debye temperature of the hot limit, from the mean square frequency (K) | 456 | not calculated | nothing |

The linear expansion of S364 at 300 K, to first order and in 10⁻⁶/K, is:

| Run | Along a | Along b | Along c | Least principal value | Middle | Greatest |
| --- | --- | --- | --- | --- | --- | --- |
| Main | 19.5 | 16.8 | 15.8 | 14.2 | 16.8 | 21.6 |
| Repeated with other settings | 19.1 | 18.4 | 15.2 | 13.6 | 18.4 | 21.3 |

As a test, six supercells were drawn from the harmonic phonons' own distribution of displacements, with zero-point motion. This is the rms force that the harmonic constants miss in them, as a share of the whole, at the first of 100, 300 and 600 K where it passes 40%. The test's supercell is smaller than the phonons', and has harmonic constants of its own. A large share need not shift an element's mean frequency much.

| T (K) | All atoms of S364 | S | V | Fe | Te |
| --- | --- | --- | --- | --- | --- |
| 600 | 35% | 33% | 40% | 34% | 37% |

No bar covers anharmonicity beyond the quasi-harmonic level or the functional's error. The potential has no spins, so magnetic order, its heat capacity and its coupling to the lattice are left out. For V in S364 40% of the rms force isn't harmonic at 600 K, so that element's motion is rough from there. No separate long-range electric term is added to the phonons, so the splitting of longitudinal from transverse optical modes is missing at Γ and rough near it. Values above room temperature assume that the phase survives. The electrons' heat capacity is left out.

The route over volume fits a parabola to the phonons' free energy and entropy. On the same volumes, other polynomials give:

| T (K) | Fit | Volume expansion (10⁻⁶/K) | Bulk modulus (GPa) |
| --- | --- | --- | --- |
| 900 | Parabola, as above | 99.8 | 28.0 |
| 900 | Cubic | 74.3 | 36.8 |
| 900 | Quartic | 58.8 | 47.3 |

So these quasi-harmonic values hang on the fit's order, which no bar covers. The higher orders also follow the noise more, so they don't replace the parabola's.

## Thermal conductivity of the lattice of polymorph S364

The phonons here are calculated in the learned interatomic potential that was used for the structure search.

Phonons carry heat in two ways. Each mode travels as a particle until it is scattered, which gives κ = Σ c·v·v·τ/V from its heat capacity c, group velocity v and lifetime τ. Where branches lie closer together than their widths, heat also passes between them like a wave. That second part, the coherence, comes from the terms of the Green–Kubo formula that join two different branches at one wave vector, each weighted by a Lorentzian of their difference in frequency with the sum of their widths. It is negligible in simple crystals, but its share grows with temperature, and it can dominate in large or soft cells. Both need the modes' widths, and so the cubic part of the energy.

### Polymorph S364

The structure (17 atoms in the primitive cell) is at rest in the potential, and its harmonic constants come from a supercell of 2244 atoms.

#### How anharmonic it is

Six supercells were drawn at each temperature from the harmonic phonons' own distribution of displacements, with zero-point motion and without modes under 0.3 THz. The measure is the rms of the force that the harmonic constants miss, over the rms of the whole force. The test's supercell is smaller than the phonons', and has harmonic constants of its own. Perturbation theory is taken here to be rough where that passes 0.4.

| T (K) | All atoms | S | V | Fe | Te |
| --- | --- | --- | --- | --- | --- |
| 100 | 0.181 | 0.175 | 0.206 | 0.178 | 0.199 |
| 300 | 0.239 | 0.228 | 0.295 | 0.230 | 0.255 |
| 600 | 0.349 | 0.334 | 0.405 | 0.337 | 0.370 |

#### Third-order force constants

Each atom of the primitive cell was moved by ±0.03 Å along each axis, together with each atom within 5.56 Å of it, in a supercell of 136 atoms. That took 24,660 supercells. From the force F on a third atom, Φ = −[F(+,+) − F(+,−) − F(−,+) + F(−,−)]/(4h²), where h is the step. The constants were kept for the 13,853 ordered sets of three atoms, the first in the primitive cell, that all lie within that range of one another. They should not depend on the order of the three, and averaging over the orders changed them by 2.06%. They should also sum to zero over any one atom, since moving the whole crystal costs nothing. The cut-off breaks that rule slightly, and restoring it changed them by 2.11%.

#### Widths

A mode decays into two others, or merges with one, at a rate given by the golden rule, and its width is that rate over 2π. The sum runs over a mesh of 448 wave vectors, of which 136 are distinct, with tetrahedra for the conservation of energy. Natural isotopes add a width that doesn't depend on temperature. Widths here are full widths in THz, and a lifetime is τ = 1/(2π × width). These are the optical modes at Γ. The rule fails for a mode that is wider than its frequency, and overstates the isotopes' width in a flat branch. No separate long-range electric term is added to the phonons, so the splitting of longitudinal from transverse optical modes is missing at Γ and rough near it.

| Mode | THz | Width at 100 K | 300 K | 600 K | From isotopes | Lifetime at 300 K (ps) |
| --- | --- | --- | --- | --- | --- | --- |
| 4 | 1.70 | 0.0042 | 0.0196 | 0.0414 | 0.0001 | 8.07 |
| 5 | 1.86 | 0.0042 | 0.0193 | 0.0407 | 0.0001 | 8.19 |
| 6 | 2.00 | 0.0069 | 0.0317 | 0.0667 | 0.0001 | 4.99 |
| 7 | 2.22 | 0.0070 | 0.0372 | 0.0798 | 0.0004 | 4.23 |
| 8 | 2.82 | 0.0163 | 0.0617 | 0.1267 | 0.0006 | 2.55 |
| 9 | 2.92 | 0.0131 | 0.0595 | 0.1247 | 0.0016 | 2.61 |
| 10 | 3.09 | 0.0186 | 0.0745 | 0.1543 | 0.0008 | 2.11 |
| 11 | 3.24 | 0.0158 | 0.0736 | 0.1548 | 0.0008 | 2.14 |
| 12 | 3.28 | 0.0100 | 0.0481 | 0.1016 | 0.0002 | 3.30 |
| 13 | 3.53 | 0.0139 | 0.0701 | 0.1492 | 0.0009 | 2.24 |
| 14 | 3.95 | 0.0128 | 0.0519 | 0.1075 | 0.0037 | 2.87 |
| 15 | 3.98 | 0.0133 | 0.0626 | 0.1319 | 0.0005 | 2.53 |
| 16 | 4.11 | 0.0190 | 0.0855 | 0.1799 | 0.0018 | 1.82 |
| 17 | 4.39 | 0.0242 | 0.0838 | 0.1711 | 0.0004 | 1.89 |
| 18 | 4.78 | 0.0227 | 0.0839 | 0.1725 | 0.0003 | 1.89 |
| 19 | 4.80 | 0.0120 | 0.0487 | 0.1012 | 0.0006 | 3.23 |
| 20 | 5.00 | 0.0348 | 0.1249 | 0.2564 | 0.0003 | 1.27 |
| 21 | 5.55 | 0.0191 | 0.0715 | 0.1470 | 0.0055 | 2.07 |
| 22 | 5.65 | 0.0431 | 0.1675 | 0.3470 | 0.0003 | 0.949 |
| 23 | 6.02 | 0.0407 | 0.1297 | 0.2625 | 0.0018 | 1.21 |
| 24 | 6.10 | 0.0242 | 0.0868 | 0.1784 | 0.0025 | 1.78 |
| 25 | 6.43 | 0.0288 | 0.1145 | 0.2390 | 0.0049 | 1.33 |
| 26 | 6.47 | 0.1203 | 0.3660 | 0.7369 | 0.0004 | 0.434 |
| 27 | 6.78 | 0.0693 | 0.1972 | 0.3936 | 0.0035 | 0.793 |
| 28 | 6.93 | 0.0646 | 0.1906 | 0.3822 | 0.0023 | 0.825 |
| 29 | 7.27 | 0.0693 | 0.1939 | 0.3863 | 0.0045 | 0.802 |
| 30 | 7.83 | 0.0599 | 0.1704 | 0.3399 | 0.0089 | 0.888 |
| 31 | 8.06 | 0.0577 | 0.1589 | 0.3161 | 0.0234 | 0.873 |
| 32 | 8.13 | 0.0535 | 0.1412 | 0.2793 | 0.0174 | 1.00 |
| 33 | 8.17 | 0.0728 | 0.2029 | 0.4057 | 0.0292 | 0.686 |
| 34 | 8.25 | 0.0346 | 0.0993 | 0.1985 | 0.0118 | 1.43 |
| 35 | 8.54 | 0.0668 | 0.1744 | 0.3447 | 0.0064 | 0.880 |
| 36 | 8.75 | 0.0748 | 0.1883 | 0.3693 | 0.0825 | 0.588 |
| 37 | 8.90 | 0.0745 | 0.1845 | 0.3616 | 0.0045 | 0.842 |
| 38 | 9.08 | 0.0375 | 0.0959 | 0.1886 | 0.0681 | 0.971 |
| 39 | 9.19 | 0.0911 | 0.2206 | 0.4307 | 0.0104 | 0.689 |
| 40 | 9.28 | 0.0720 | 0.1801 | 0.3536 | 0.0076 | 0.848 |
| 41 | 9.45 | 0.0432 | 0.1090 | 0.2142 | 0.0024 | 1.43 |
| 42 | 9.64 | 0.0915 | 0.2165 | 0.4211 | 0.0080 | 0.709 |
| 43 | 9.96 | 0.0370 | 0.0852 | 0.1652 | 0.0704 | 1.02 |
| 44 | 10.16 | 0.1214 | 0.2977 | 0.5830 | 0.0054 | 0.525 |
| 45 | 10.52 | 0.0950 | 0.2141 | 0.4134 | 0.0239 | 0.669 |
| 46 | 10.53 | 0.0545 | 0.1242 | 0.2403 | 0.0005 | 1.28 |
| 47 | 10.94 | 0.0239 | 0.0551 | 0.1068 | 0.0565 | 1.43 |
| 48 | 11.38 | 0.0881 | 0.1935 | 0.3717 | 0.0106 | 0.780 |
| 49 | 11.80 | 0.1233 | 0.2687 | 0.5152 | 0.0038 | 0.584 |
| 50 | 12.61 | 0.0720 | 0.1463 | 0.2776 | 0.0379 | 0.864 |
| 51 | 13.04 | 0.0896 | 0.1814 | 0.3433 | 0.0697 | 0.634 |

Over the whole mesh at 300 K, with the branches numbered by frequency and the means weighted by heat capacity:

| Branch | Mean THz | Heat capacity (kJ/(m³ K)) | Mean speed (km/s) | Mean width (THz) | Particle conductivity (mW/(m K)) |
| --- | --- | --- | --- | --- | --- |
| 1 | 1.69 | 47.2 | 1.087 | 0.0407 | 389.1 |
| 2 | 1.92 | 47.1 | 1.191 | 0.0374 | 389.2 |
| 3 | 2.10 | 47.1 | 1.197 | 0.0387 | 373.7 |
| 4 | 2.32 | 47.1 | 1.064 | 0.0463 | 170.5 |
| 5 | 2.53 | 47.0 | 1.078 | 0.0430 | 190.4 |
| 6 | 2.76 | 46.9 | 0.994 | 0.0382 | 134.1 |
| 7 | 2.90 | 46.8 | 0.880 | 0.0399 | 77.5 |
| 8 | 3.06 | 46.7 | 0.793 | 0.0487 | 61.5 |
| 9 | 3.18 | 46.6 | 0.675 | 0.0473 | 32.8 |
| 10 | 3.31 | 46.5 | 0.632 | 0.0547 | 24.9 |
| 11 | 3.49 | 46.4 | 0.543 | 0.0555 | 20.1 |
| 12 | 3.71 | 46.3 | 0.468 | 0.0691 | 12.8 |
| 13 | 3.86 | 46.2 | 0.483 | 0.0851 | 12.8 |
| 14 | 4.02 | 46.0 | 0.337 | 0.1193 | 4.5 |
| 15 | 4.19 | 45.9 | 0.411 | 0.0979 | 7.5 |
| 16 | 4.36 | 45.8 | 0.426 | 0.0854 | 8.0 |
| 17 | 4.60 | 45.5 | 0.337 | 0.1056 | 4.1 |
| 18 | 4.81 | 45.4 | 0.496 | 0.1194 | 7.7 |
| 19 | 5.01 | 45.2 | 0.452 | 0.1361 | 4.7 |
| 20 | 5.25 | 44.9 | 0.410 | 0.1232 | 5.2 |
| 21 | 5.55 | 44.6 | 0.283 | 0.1300 | 1.9 |
| 22 | 5.85 | 44.3 | 0.309 | 0.1230 | 2.5 |
| 23 | 6.11 | 44.0 | 0.290 | 0.1253 | 2.0 |
| 24 | 6.23 | 43.9 | 0.282 | 0.1253 | 1.9 |
| 25 | 6.40 | 43.7 | 0.245 | 0.1115 | 1.8 |
| 26 | 6.61 | 43.4 | 0.385 | 0.2772 | 1.6 |
| 27 | 6.83 | 43.2 | 0.222 | 0.2068 | 0.7 |
| 28 | 7.02 | 42.9 | 0.357 | 0.2130 | 1.7 |
| 29 | 7.27 | 42.6 | 0.437 | 0.2479 | 2.7 |
| 30 | 7.81 | 41.9 | 0.199 | 0.1790 | 0.7 |
| 31 | 7.93 | 41.7 | 0.384 | 0.1818 | 3.0 |
| 32 | 8.14 | 41.4 | 0.224 | 0.1499 | 0.9 |
| 33 | 8.24 | 41.3 | 0.306 | 0.1549 | 2.1 |
| 34 | 8.41 | 41.1 | 0.242 | 0.1667 | 1.5 |
| 35 | 8.54 | 40.9 | 0.365 | 0.1439 | 2.5 |
| 36 | 8.75 | 40.6 | 0.353 | 0.1824 | 2.6 |
| 37 | 8.94 | 40.3 | 0.232 | 0.1888 | 1.0 |
| 38 | 9.11 | 40.0 | 0.221 | 0.1679 | 1.3 |
| 39 | 9.22 | 39.9 | 0.205 | 0.1886 | 0.6 |
| 40 | 9.30 | 39.7 | 0.319 | 0.2047 | 1.6 |
| 41 | 9.41 | 39.6 | 0.276 | 0.1817 | 1.1 |
| 42 | 9.63 | 39.2 | 0.196 | 0.2237 | 0.5 |
| 43 | 9.87 | 38.9 | 0.400 | 0.2236 | 1.8 |
| 44 | 10.18 | 38.4 | 0.228 | 0.1778 | 1.1 |
| 45 | 10.33 | 38.1 | 0.272 | 0.1419 | 1.7 |
| 46 | 10.46 | 37.9 | 0.160 | 0.1827 | 0.4 |
| 47 | 10.94 | 37.1 | 0.397 | 0.1410 | 3.0 |
| 48 | 11.39 | 36.4 | 0.495 | 0.1716 | 3.7 |
| 49 | 11.75 | 35.8 | 0.400 | 0.2333 | 2.0 |
| 50 | 12.57 | 34.4 | 0.183 | 0.2195 | 0.4 |
| 51 | 12.93 | 33.7 | 0.210 | 0.2692 | 0.4 |

The heat capacity comes to 2.18 MJ/(m³ K), and the last column to 1.98 W/(m K). The mean mode moves at 0.47 km/s and has a width of 0.13 THz, against a mean spacing between branches of 13.10/51 = 0.26 THz. Weighted by the particle conductivity, the median speed is 2.18 km/s, the median lifetime 9.6 ps and the median mean free path 20 nm.

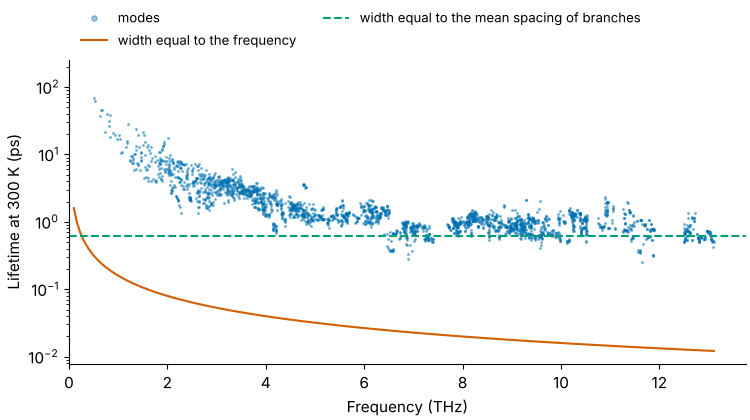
The lifetimes at 300 K of 2,500 modes of S364, picked at random from the mesh's distinct wave vectors. Modes below the dashed line overlap their neighbours, as do some above it where branches crowd. Below the solid line a mode would hardly oscillate, and none of those drawn lies there.

#### The conductivity

Conductivities are in W/(m K). x, y and z are the Cartesian axes in which the conventional cell's unit vectors are a = (1.000, 0.000, 0.000), b = (0.000, 1.000, 0.000), c = (−0.088, 0.000, 0.996).

| T (K) | xx | yy | zz | yz | xz | xy | Mean as particles | Mean between branches | Mean in total | Width ÷ frequency, capped at 100%, mean by heat capacity |
| --- | --- | --- | --- | --- | --- | --- | --- | --- | --- | --- |
| 50 | 24.637 | 28.681 | 19.595 | 0.000 | −6.776 | 0.000 | 24.294 | 0.011 | 24.304 | 0.2% |
| 100 | 7.679 | 9.579 | 5.983 | 0.000 | −2.114 | 0.000 | 7.694 | 0.053 | 7.747 | 0.6% |
| 150 | 4.417 | 5.676 | 3.445 | 0.000 | −1.215 | 0.000 | 4.420 | 0.093 | 4.513 | 0.9% |
| 200 | 3.155 | 4.112 | 2.453 | 0.000 | −0.865 | 0.000 | 3.116 | 0.123 | 3.240 | 1.3% |
| 300 | 2.094 | 2.744 | 1.607 | 0.000 | −0.570 | 0.000 | 1.982 | 0.167 | 2.149 | 2.0% |
| 400 | 1.629 | 2.114 | 1.230 | 0.000 | −0.439 | 0.000 | 1.462 | 0.196 | 1.658 | 2.6% |
| 500 | 1.369 | 1.748 | 1.016 | 0.000 | −0.364 | 0.000 | 1.161 | 0.217 | 1.378 | 3.3% |
| 600 | 1.204 | 1.508 | 0.879 | 0.000 | −0.316 | 0.000 | 0.963 | 0.233 | 1.197 | 4.0% |
| 750 | 1.045 | 1.270 | 0.746 | 0.000 | −0.269 | 0.000 | 0.768 | 0.252 | 1.021 | 5.0% |
| 900 | 0.943 | 1.114 | 0.662 | 0.000 | −0.237 | 0.000 | 0.639 | 0.267 | 0.906 | 5.9% |

At 300 K the principal values are 1.23, 2.47 and 2.74, and the terms between branches give 8% of the mean. From 300 to 600 K the mean goes as T to the power −0.84, where particles with a classical heat capacity would give −1. The value at 50 K hangs on few modes, and is the least sure.

With the heat capacity C, the mean conductivity gives the diffusivity κ/C, which sets how fast a change of temperature spreads, and the effusivity √(κC), which sets how much heat a surface takes up.

| T (K) | κ (W/(m K)) | C (MJ/(m³ K)) | Diffusivity (mm²/s) | Effusivity (W √s/(m² K)) |
| --- | --- | --- | --- | --- |
| 100 | 7.75 | 1.19 | 6.50 | 3040 |
| 300 | 2.15 | 2.18 | 0.987 | 2160 |
| 600 | 1.20 | 2.36 | 0.507 | 1680 |

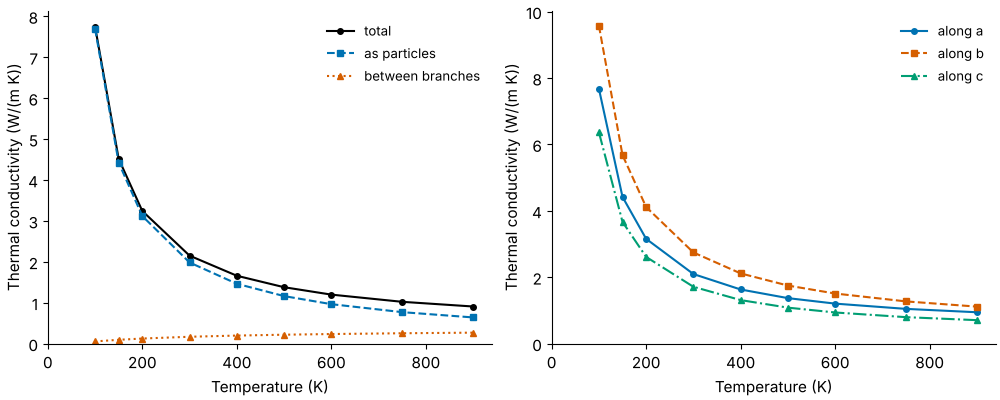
The lattice's thermal conductivity of S364, from the first run (on a mesh, with Lorentzian lines), as the mean over directions with its two parts (left), and in total along the conventional cell's axes (right).

#### Which phonons carry it

| Frequency (THz) | Particle conductivity at 300 K (mW/(m K)) |
| --- | --- |
| 0.00 to 0.66 | 183.0 |
| 0.66 to 1.31 | 615.2 |
| 1.31 to 1.97 | 469.8 |
| 1.97 to 2.62 | 383.2 |
| 2.62 to 3.28 | 175.6 |
| 3.28 to 3.93 | 65.1 |
| 3.93 to 4.59 | 19.3 |
| 4.59 to 5.24 | 18.8 |
| 5.24 to 5.90 | 5.2 |
| 5.90 to 6.55 | 6.4 |
| 6.55 to 7.21 | 4.2 |
| 7.21 to 7.86 | 3.4 |
| 7.86 to 8.52 | 8.3 |
| 8.52 to 9.18 | 5.5 |
| 9.18 to 9.83 | 5.6 |
| 9.83 to 10.49 | 3.7 |
| 10.49 to 11.14 | 3.2 |
| 11.14 to 11.80 | 5.2 |
| 11.80 to 12.45 | 0.5 |
| 12.45 to 13.11 | 0.7 |

| Mean free path up to (nm) | Share of the particle conductivity |
| --- | --- |
| 0.24 | 0.3% |
| 0.48 | 1.3% |
| 0.96 | 3.3% |
| 1.9 | 6.3% |
| 3.9 | 12.3% |
| 7.7 | 23.2% |
| 15 | 41.5% |
| 31 | 62.4% |
| 62 | 77.2% |
| 124 | 88.9% |

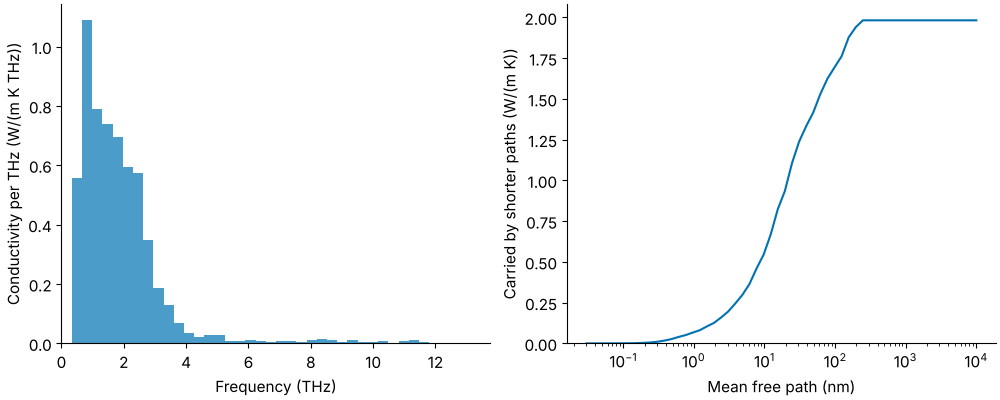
Which phonons of S364 carry the particle part of the conductivity at 300 K, by frequency (left) and accumulated over mean free path (right). Half of it comes from under 1.6 THz, and half from paths shorter than 20 nm.

Walls a distance L apart add a rate of about v/L to each mode. This is the mean conductivity with them, taking the terms between branches as unchanged, beside that of an isotopically pure crystal.

| T (K) | Large crystal | L = 10 nm | L = 30 nm | L = 100 nm | L = 1,000 nm | No isotopes |
| --- | --- | --- | --- | --- | --- | --- |
| 100 | 7.75 | 1.20 | 2.29 | 3.93 | 6.69 | 7.93 |
| 300 | 2.15 | 0.900 | 1.29 | 1.68 | 2.07 | 2.16 |
| 600 | 1.20 | 0.719 | 0.904 | 1.06 | 1.18 | 1.20 |

#### Convergence

At 300 K, as means over directions in W/(m K):

| Run | Wave vectors | Range of the constants (Å) | As particles | Between branches | Total |
| --- | --- | --- | --- | --- | --- |
| Main | 448 | 5.56 | 1.982 | 0.167 | 2.149 |
| Coarser mesh | 168 | 5.56 | 1.750 | 0.170 | 1.920 |
| Coarser mesh and shorter range | 168 | 4.55 | 1.828 | 0.165 | 1.993 |

The runs' differences give an error bar on the mean at 300 K. Where the finer mesh gives more, what a mesh misses is taken to go as its spacing.

| Source | Arithmetic | Change (W/(m K)) |
| --- | --- | --- |
| Mesh, carried on to an endless one | (2.149 − 1.920)/(∛(448/168) − 1) | 0.592 |
| Range of the constants | 1.993 − 1.920 | 0.073 |

The root of the sum of their squares is 0.596 W/(m K).

A finite mesh misses the longest sound waves, and relaxation times treat collisions that keep the crystal momentum as if they resisted the flow. Both tend to make the value too low, and leaving out four-phonon scattering and defects makes it too high.

### The polymorph's values

At 300 K the mean is 2.1 ± 0.6 W/(m K). That bar is the mean's alone, and covers the mesh and the range of the third-order constants, but those constants weren't tested against DFT for S364. It doesn't cover the harmonic supercell's size, four-phonon scattering, the shift of frequencies with temperature or defects, which may matter more.

At 300 K S364 conducts 2.09, 2.74 and 1.71 W/(m K) along its conventional axes a, b and c. Half of its particle part comes from mean free paths under 20 nm, and grains of 30 nm would bring the mean down to 1.29 W/(m K).

In S364 a coarser mesh changes the value at 300 K by −11%, so it isn't converged to better than that. This is the lattice's part alone. If it is a metal, as in the DFT that relaxed it, the electrons carry heat too and scatter the phonons, and both are left out. The potential has no spins, so magnetic order, its heat capacity and its coupling to the lattice are left out. For V in S364 40% of the rms force isn't harmonic at 600 K, so that element's motion is rough from there. No separate long-range electric term is added to the phonons, so the splitting of longitudinal from transverse optical modes is missing at Γ and rough near it. The values are for a perfect crystal, and assume that the phase survives at each temperature.



## Inelastic neutron scattering of polymorph S364

The phonons here are calculated in the learned interatomic potential that was used for the structure search.

A neutron that creates a phonon loses that phonon's energy, so the scattering at each momentum transfer Q maps the spectrum. For one mode of angular frequency ω and eigenvector e, the strength is |Σ b·exp(−Q·U·Q/2)·(Q·e)/√m|²·(n + 1)·ħ/(2ω). Σ runs over the primitive cell's N atoms, b is the natural element's coherent scattering length in pymatgen's table, U the atom's mean square displacement, m its mass and n the mode's occupation. The dynamical matrix is taken at Q with the atoms' positions in its phases, so e already holds the phase factor through which the atoms interfere. S(Q, E) is the sum of the strengths in an energy bin, averaged over the directions of Q, and divided by N and by the bin's width. Modes under 0.1 THz are left out.

### Polymorph S364

The phonons are the learned potential's, from a supercell of 2244 atoms. In each of 40 shells of Q, 0.25 1/Å thick, 100 vectors were drawn at random. The table gives S(Q, E) in thousandths of fm² per meV and atom, averaged over ranges of Q in 1/Å. Empty rows are skipped. Below the optical modes the scattering comes from few of the vectors, and is the least sure. Warming fills the low modes, but its thermal factor also weakens every one-phonon line, so the warm spectrum can lie under the cold one at high energies.

| Energy (meV) | 20 K, Q 0 to 2 | 20 K, Q 2 to 4 | 20 K, Q 4 to 6 | 20 K, Q 6 to 8 | 20 K, Q 8 to 10 | 300 K, Q 2 to 10 |
| --- | --- | --- | --- | --- | --- | --- |
| 0.0 to 1.4 | 0.4 | 2.6 | 2.4 | 15.3 | 17.0 | 75.5 |
| 1.4 to 2.8 | 0.3 | 9.7 | 22.6 | 28.4 | 22.9 | 145.4 |
| 2.8 to 4.2 | 0.3 | 6.9 | 11.9 | 27.5 | 54.4 | 120.2 |
| 4.2 to 5.6 | 0.8 | 14.2 | 25.1 | 44.8 | 94.4 | 170.1 |
| 5.6 to 7.0 | 1.3 | 19.2 | 46.6 | 80.6 | 124.0 | 213.1 |
| 7.0 to 8.5 | 1.7 | 22.6 | 55.1 | 97.5 | 146.5 | 216.9 |
| 8.5 to 9.9 | 2.4 | 30.4 | 72.4 | 134.6 | 201.7 | 258.0 |
| 9.9 to 11.3 | 2.4 | 31.3 | 80.1 | 146.0 | 234.6 | 255.3 |
| 11.3 to 12.7 | 2.7 | 34.4 | 80.1 | 147.1 | 235.4 | 231.0 |
| 12.7 to 14.1 | 2.7 | 33.0 | 82.9 | 156.2 | 245.2 | 219.7 |
| 14.1 to 15.5 | 2.4 | 24.0 | 60.7 | 114.5 | 179.4 | 147.9 |
| 15.5 to 16.9 | 2.8 | 27.5 | 65.2 | 117.3 | 187.6 | 148.2 |
| 16.9 to 18.3 | 1.3 | 11.3 | 29.6 | 55.7 | 85.7 | 64.4 |
| 18.3 to 19.7 | 2.0 | 18.8 | 43.2 | 84.0 | 136.9 | 95.7 |
| 19.7 to 21.1 | 1.1 | 11.4 | 25.7 | 49.9 | 68.4 | 51.5 |
| 21.1 to 22.5 | 1.7 | 12.3 | 30.2 | 53.0 | 92.2 | 59.5 |
| 22.5 to 24.0 | 1.2 | 10.5 | 23.9 | 44.9 | 73.6 | 46.9 |
| 24.0 to 25.4 | 1.5 | 12.9 | 29.6 | 60.3 | 88.9 | 56.5 |
| 25.4 to 26.8 | 2.3 | 22.3 | 54.2 | 103.8 | 174.8 | 101.7 |
| 26.8 to 28.2 | 1.4 | 10.2 | 27.9 | 52.1 | 77.0 | 47.7 |
| 28.2 to 29.6 | 2.3 | 15.9 | 40.4 | 78.1 | 115.6 | 70.2 |
| 29.6 to 31.0 | 0.9 | 5.1 | 13.1 | 26.7 | 39.7 | 23.1 |
| 31.0 to 32.4 | 0.4 | 2.4 | 6.9 | 13.5 | 18.6 | 10.8 |
| 32.4 to 33.8 | 1.3 | 8.3 | 21.2 | 38.1 | 56.9 | 31.6 |
| 33.8 to 35.2 | 1.6 | 7.3 | 22.5 | 41.2 | 59.6 | 31.9 |
| 35.2 to 36.6 | 1.3 | 6.2 | 17.5 | 33.4 | 50.9 | 26.0 |
| 36.6 to 38.0 | 1.7 | 8.2 | 24.6 | 45.4 | 66.3 | 34.2 |
| 38.0 to 39.5 | 1.7 | 6.5 | 20.1 | 36.4 | 57.4 | 28.2 |
| 39.5 to 40.9 | 1.2 | 4.3 | 13.1 | 23.9 | 37.6 | 18.4 |
| 40.9 to 42.3 | 0.7 | 2.9 | 8.0 | 15.6 | 21.9 | 11.2 |
| 42.3 to 43.7 | 1.6 | 6.2 | 20.5 | 37.7 | 55.3 | 27.1 |
| 43.7 to 45.1 | 0.1 | 0.6 | 1.8 | 2.6 | 4.6 | 2.2 |
| 45.1 to 46.5 | 0.4 | 2.2 | 6.6 | 10.5 | 17.5 | 8.1 |
| 46.5 to 47.9 | 0.7 | 2.8 | 8.5 | 14.1 | 21.3 | 10.2 |
| 47.9 to 49.3 | 1.0 | 2.8 | 9.7 | 17.8 | 25.2 | 12.0 |
| 50.7 to 52.1 | 0.7 | 2.4 | 8.2 | 14.0 | 23.3 | 9.9 |
| 52.1 to 53.5 | 0.7 | 2.4 | 8.9 | 14.8 | 22.0 | 10.0 |
| 53.5 to 55.0 | 0.4 | 1.3 | 4.3 | 8.4 | 10.2 | 5.2 |

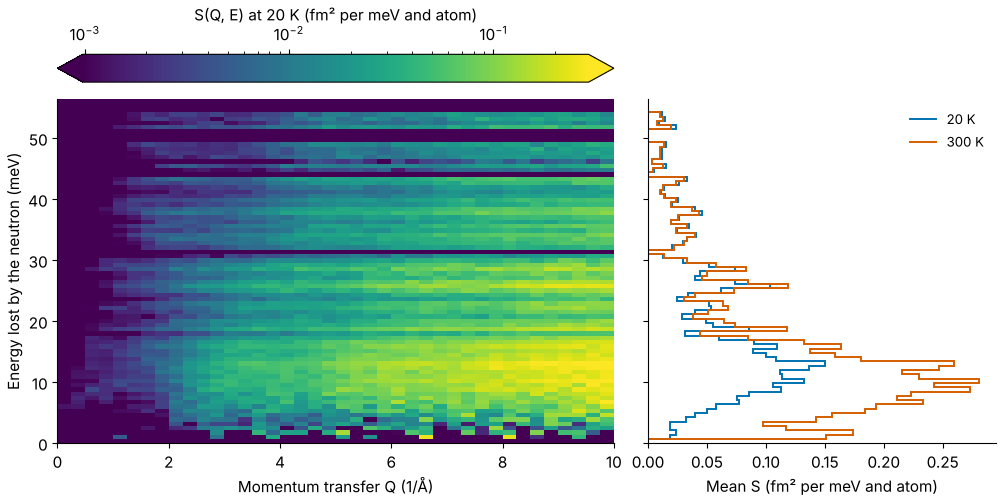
The coherent one-phonon scattering by a powder of S364 at 20 K (left, on a logarithmic scale), and its mean over Q from 2 to 10 1/Å at two temperatures (right). The speckle comes from sampling 100 vectors in each shell of Q.

These are the peaks of the mean spectrum at 20 K. A peak is a bin, 0.70 meV wide, that stands over three combined standard errors above the dip between it and any higher one. The search starts after the first bin that lies wholly above 0.1 THz, and at most the ten highest are listed.

| Energy (meV) | THz | S (fm² per meV and atom) | Standard error of S over ten batches of directions |
| --- | --- | --- | --- |
| 10.2 | 2.47 | 0.1320 | ±0.0045 |
| 13.0 | 3.15 | 0.1501 | ±0.0033 |
| 15.9 | 3.83 | 0.1093 | ±0.0022 |
| 18.7 | 4.51 | 0.0860 | ±0.0021 |
| 22.2 | 5.37 | 0.0537 | ±0.0022 |
| 25.7 | 6.22 | 0.1035 | ±0.0022 |
| 28.5 | 6.90 | 0.0735 | ±0.0012 |
| 34.2 | 8.26 | 0.0405 | ±0.0010 |
| 35.6 | 8.60 | 0.0343 | ±0.0010 |
| 37.7 | 9.11 | 0.0459 | ±0.0013 |

### Limits

As a test, six supercells were drawn from the harmonic phonons' own distribution of displacements, with zero-point motion. This is the rms force that the harmonic constants miss in them, as a share of the whole, at the first of 100, 300 and 600 K where it passes 40%. The test's supercell is smaller than the phonons', and has harmonic constants of its own. A large share need not shift an element's mean frequency much.

| T (K) | All atoms of S364 | S | V | Fe | Te |
| --- | --- | --- | --- | --- | --- |
| 600 | 35% | 33% | 40% | 34% | 37% |

The bars cover the sampling alone. Incoherent scattering, absorption, scattering by several phonons and the modes' widths are left out, as is which Q and E an instrument can reach. For V in S364 40% of the rms force isn't harmonic at 600 K, so that element's motion is rough from there. No separate long-range electric term is added to the phonons, so the splitting of longitudinal from transverse optical modes is missing at Γ and rough near it. The potential has no spins, and magnetic scattering is left out.

## Powder patterns and thermal motion of polymorph S364

DFT here is VASP in r²SCAN+rVV10.

The phonons here are calculated in the learned interatomic potential that was used for the structure search.

A powder pattern is how a laboratory would recognise the phase. The lines' places follow from the cell by Bragg's law, λ = 2d sin θ, and their strengths from the structure factor F = Σ f·exp(−2π² g·U·g)·exp(2πi g·r), summed over the atoms. Here g is the reciprocal vector of length 1/d, r an atom's place, U its tensor of mean square displacements, and f its scattering strength. For X-rays f starts at the atomic number and falls with sin θ/λ, and for neutrons it's a fixed length, which doesn't grow with the atomic number. Both come from standard tables for neutral, natural atoms. The wavelength is set to λ = 1.5406 Å (copper Kα₁) throughout.

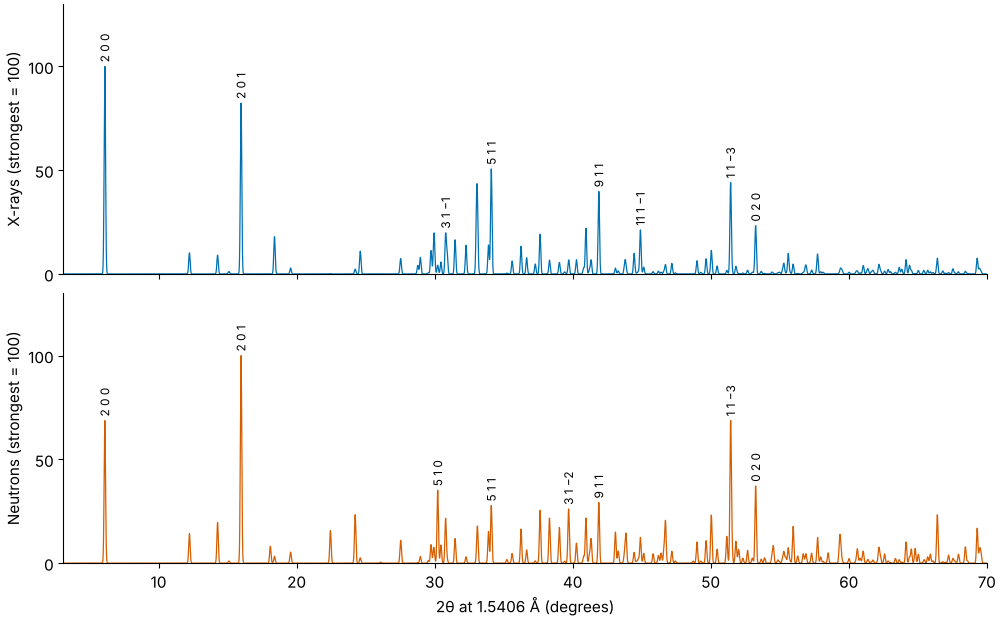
The calculated powder pattern of S364, for X-rays (top) and neutrons (bottom). Lines are given a full width of 0.12°, and some strong peaks are labelled, in the conventional cell of S364, by the reflection that adds the most at their top.

### Polymorph S364

DFT's static cell, in Cm, has a = 28.796, b = 3.416 and c = 6.184 Å, with α = 90.0°, β = 94.6° and γ = 90.0°. The thermal strain comes from the learned potential's phonons in twelve strained cells. To first order it is the elastic compliance times Σ E·γ/V, where E is a mode's energy with its zero-point part, γ its Grüneisen tensor and V the volume. At 300 K that gives 0.71%, 0.63% and 0.56% along a, b and c. The cell then has a = 29.001, b = 3.437 and c = 6.218 Å, with α = 90.0°, β = 94.5° and γ = 90.0°, which is 1.9% larger in volume. The fractional coordinates are left as DFT's.

#### Thermal motion

An atom of mass m has U = Σ E·e·e*/(m·ω²), averaged over the mesh's wave vectors and summed over the branches, where E is a mode's energy with its zero-point part and e the atom's part of its eigenvector. These come from the learned potential's harmonic phonons, on a mesh of 20×10×4. A finite mesh misses a little of the longest waves' motion. At 300 K the distinct sites have the following, in Å², with B = 8π²U for the mean.

| Element and Wyckoff letter | x | y | z | Least U | Middle | Greatest | Mean U | B |
| --- | --- | --- | --- | --- | --- | --- | --- | --- |
| S a | 0.4642 | 0.0000 | 0.2346 | 0.0074 | 0.0083 | 0.0088 | 0.0082 | 0.65 |
| S a | 0.4673 | 0.5000 | 0.7580 | 0.0072 | 0.0074 | 0.0099 | 0.0082 | 0.64 |
| S a | 0.3677 | 0.5000 | 0.4006 | 0.0063 | 0.0064 | 0.0072 | 0.0067 | 0.53 |
| S a | 0.3776 | 0.0000 | 0.8936 | 0.0054 | 0.0069 | 0.0087 | 0.0070 | 0.55 |
| S a | 0.0772 | 0.0000 | 0.4709 | 0.0075 | 0.0084 | 0.0087 | 0.0082 | 0.65 |
| S a | 0.0790 | 0.5000 | 0.9522 | 0.0079 | 0.0081 | 0.0116 | 0.0092 | 0.73 |
| S a | 0.2725 | 0.5000 | 0.7116 | 0.0064 | 0.0075 | 0.0084 | 0.0074 | 0.59 |
| S a | 0.2804 | 0.0000 | 0.1920 | 0.0062 | 0.0066 | 0.0074 | 0.0067 | 0.53 |
| V a | 0.4244 | 0.0000 | 0.5648 | 0.0063 | 0.0080 | 0.0104 | 0.0083 | 0.65 |
| V a | 0.3290 | 0.5000 | 0.0094 | 0.0056 | 0.0081 | 0.0086 | 0.0074 | 0.59 |
| Fe a | 0.4944 | 0.5000 | 0.4390 | 0.0051 | 0.0067 | 0.0104 | 0.0074 | 0.58 |
| Fe a | 0.3221 | 0.0000 | 0.6068 | 0.0082 | 0.0101 | 0.0113 | 0.0099 | 0.78 |
| Fe a | 0.1149 | 0.0000 | 0.1467 | 0.0054 | 0.0082 | 0.0087 | 0.0074 | 0.59 |
| Fe a | 0.0472 | 0.5000 | 0.2655 | 0.0052 | 0.0065 | 0.0114 | 0.0077 | 0.61 |
| Fe a | 0.2351 | 0.5000 | 0.0247 | 0.0051 | 0.0075 | 0.0086 | 0.0071 | 0.56 |
| Te a | 0.1767 | 0.5000 | 0.3216 | 0.0070 | 0.0086 | 0.0098 | 0.0085 | 0.67 |
| Te a | 0.1752 | 0.0000 | 0.8553 | 0.0072 | 0.0077 | 0.0087 | 0.0079 | 0.62 |

| T (K) | Mean U of S | Mean U of V | Mean U of Fe | Mean U of Te |
| --- | --- | --- | --- | --- |
| 0 | 0.0024 | 0.0021 | 0.0019 | 0.0014 |
| 100 | 0.0035 | 0.0032 | 0.0032 | 0.0030 |
| 200 | 0.0055 | 0.0054 | 0.0055 | 0.0055 |
| 300 | 0.0077 | 0.0079 | 0.0079 | 0.0082 |
| 400 | 0.0100 | 0.0103 | 0.0104 | 0.0108 |
| 600 | 0.0148 | 0.0153 | 0.0154 | 0.0162 |
| 900 | 0.0220 | 0.0229 | 0.0231 | 0.0242 |

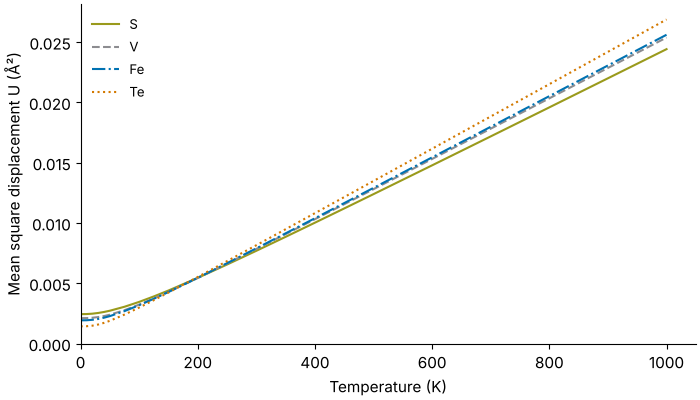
The harmonic mean square displacement along one direction in S364, averaged over directions and over each element's atoms. What remains at 0 K is zero-point motion.

#### The strongest X-ray line, worked through

For 2 0 0, d = 14.4561 Å, so 2θ = 6.11° and sin θ/λ = 0.0346 per Å. Each element's sum is over its atoms in the calculated cell of 17, and holds their phases and thermal factors.

| Element | f (electrons) | Sum, real part | Imaginary part |
| --- | --- | --- | --- |
| S | 15.75 | 0.981 | −1.818 |
| V | 22.60 | 0.035 | −1.650 |
| Fe | 25.65 | 0.353 | 0.879 |
| Te | 51.46 | −1.194 | 1.603 |

Adding f times each sum gives |F| = 53.3 electrons. The line's strength is |F|² times the number of equivalent reflections, 2, times the Lorentz and polarisation factor (1 + cos²2θ)/(sin²θ·cos θ) = 701.4. Neutrons have the same form without the factor 1 + cos²2θ.

#### Lines

From 2θ = 3.1° to 70°, 149 distinct reflections reach 1% of the strongest for X-rays or for neutrons. Reflections that overlap are listed apart.

| h k l | d (Å) | 2θ (°) | Equivalents | X-ray F (electrons) | X-ray strength (strongest = 100) | Neutron F (fm) | Neutron strength (strongest = 100) |
| --- | --- | --- | --- | --- | --- | --- | --- |
| 2 0 0 | 14.4561 | 6.11 | 2 | 53.3 | 100.0 | 13.1 | 68.7 |
| 4 0 0 | 7.2281 | 12.24 | 2 | 34.2 | 10.2 | 11.9 | 14.2 |
| 0 0 1 | 6.1991 | 14.28 | 2 | 37.8 | 9.1 | 16.2 | 19.5 |
| 2 0 −1 | 5.8655 | 15.09 | 2 | 14.5 | 1.2 | 3.9 | 1.0 |
| 2 0 1 | 5.5429 | 15.98 | 2 | 127.6 | 82.4 | 41.0 | 100.0 |
| 4 0 −1 | 4.8981 | 18.10 | 2 | 3.7 | 0.1 | 13.2 | 8.1 |
| 6 0 0 | 4.8187 | 18.40 | 2 | 68.8 | 18.0 | 8.6 | 3.4 |
| 4 0 1 | 4.5340 | 19.56 | 2 | 29.3 | 2.9 | 11.5 | 5.3 |
| 6 0 −1 | 3.9570 | 22.45 | 2 | 8.7 | 0.2 | 22.7 | 15.7 |
| 6 0 1 | 3.6684 | 24.24 | 2 | 32.8 | 2.3 | 29.7 | 23.3 |
| 8 0 0 | 3.6140 | 24.61 | 2 | 72.9 | 11.0 | 10.0 | 2.6 |
| 3 1 0 | 3.2377 | 27.53 | 4 | 38.5 | 4.8 | 12.5 | 6.4 |
| 8 0 −1 | 3.2339 | 27.56 | 2 | 42.5 | 2.9 | 15.8 | 5.1 |
| 0 0 2 | 3.0996 | 28.78 | 2 | 52.6 | 4.1 | 3.9 | 0.3 |
| 2 0 −2 | 3.0803 | 28.96 | 2 | 73.7 | 8.0 | 13.1 | 3.2 |
| 8 0 1 | 3.0213 | 29.54 | 2 | 18.7 | 0.5 | 8.3 | 1.3 |
| 1 1 −1 | 3.0018 | 29.74 | 4 | 63.7 | 11.3 | 15.8 | 8.9 |
| 2 0 2 | 2.9833 | 29.93 | 2 | 77.7 | 8.3 | 18.6 | 6.1 |
| 1 1 1 | 2.9785 | 29.98 | 4 | 71.2 | 13.8 | 8.0 | 2.2 |
| 5 1 0 | 2.9548 | 30.22 | 4 | 39.6 | 4.2 | 31.8 | 35.2 |
| 4 0 −2 | 2.9327 | 30.46 | 2 | 66.1 | 5.8 | 22.7 | 8.8 |
| 3 1 −1 | 2.9012 | 30.79 | 4 | 85.3 | 18.7 | 25.3 | 21.4 |
| 10 0 0 | 2.8912 | 30.90 | 2 | 87.1 | 9.7 | 10.4 | 1.8 |
| 3 1 1 | 2.8395 | 31.48 | 4 | 81.9 | 16.5 | 19.2 | 11.9 |
| 4 0 2 | 2.7715 | 32.27 | 2 | 108.9 | 13.8 | 14.1 | 3.0 |
| 5 1 −1 | 2.7096 | 33.03 | 4 | 103.7 | 23.8 | 6.7 | 1.3 |
| 6 0 −2 | 2.7046 | 33.10 | 2 | 160.0 | 28.2 | 32.8 | 15.7 |
| 10 0 −1 | 2.7022 | 33.12 | 2 | 27.4 | 0.8 | 11.2 | 1.8 |
| 7 1 0 | 2.6421 | 33.90 | 4 | 81.7 | 14.0 | 23.4 | 15.3 |
| 5 1 1 | 2.6269 | 34.10 | 4 | 156.7 | 50.6 | 31.7 | 27.8 |
| 10 0 1 | 2.5453 | 35.23 | 2 | 19.8 | 0.4 | 11.6 | 1.8 |
| 6 0 2 | 2.5190 | 35.61 | 2 | 81.7 | 6.3 | 19.1 | 4.6 |
| 7 1 −1 | 2.4756 | 36.26 | 4 | 86.0 | 13.3 | 25.8 | 16.4 |
| 8 0 −2 | 2.4491 | 36.66 | 2 | 94.2 | 7.8 | 23.0 | 6.4 |
| 12 0 0 | 2.4094 | 37.29 | 2 | 75.3 | 4.8 | 9.6 | 1.1 |
| 7 1 1 | 2.3880 | 37.64 | 4 | 107.5 | 19.2 | 33.2 | 25.5 |
| 9 1 0 | 2.3471 | 38.32 | 4 | 64.6 | 6.7 | 31.2 | 21.7 |
| 12 0 −1 | 2.3073 | 39.01 | 2 | 33.5 | 0.9 | 20.8 | 4.7 |
| 1 1 −2 | 2.3053 | 39.04 | 4 | 56.4 | 4.9 | 24.9 | 13.4 |
| 1 1 2 | 2.2842 | 39.42 | 4 | 26.1 | 1.0 | 6.6 | 0.9 |
| 3 1 −2 | 2.2689 | 39.69 | 4 | 48.1 | 3.4 | 28.3 | 16.9 |
| 8 0 2 | 2.2670 | 39.73 | 2 | 71.3 | 3.7 | 31.8 | 10.6 |
| 9 1 −1 | 2.2377 | 40.27 | 4 | 69.2 | 6.9 | 21.7 | 9.6 |
| 3 1 2 | 2.2102 | 40.79 | 4 | 46.0 | 2.9 | 13.0 | 3.4 |
| 10 0 −2 | 2.2016 | 40.96 | 2 | 178.8 | 22.0 | 46.8 | 21.7 |
| 12 0 1 | 2.1888 | 41.21 | 2 | 51.6 | 1.8 | 19.9 | 3.9 |
| 5 1 −2 | 2.1826 | 41.33 | 4 | 70.6 | 6.7 | 24.5 | 11.7 |
| 9 1 1 | 2.1547 | 41.89 | 4 | 174.4 | 39.8 | 39.1 | 29.2 |
| 5 1 2 | 2.0974 | 43.09 | 4 | 48.0 | 2.8 | 28.7 | 15.0 |
| 11 1 0 | 2.0880 | 43.30 | 4 | 35.3 | 1.5 | 18.0 | 5.8 |
| 2 0 −3 | 2.0683 | 43.73 | 2 | 51.1 | 1.6 | 16.6 | 2.4 |
| 14 0 0 | 2.0652 | 43.80 | 2 | 88.4 | 4.6 | 22.8 | 4.6 |
| 7 1 −2 | 2.0622 | 43.87 | 4 | 44.5 | 2.3 | 26.2 | 12.1 |
| 10 0 2 | 2.0365 | 44.45 | 2 | 131.5 | 9.9 | 24.6 | 5.2 |
| 2 0 3 | 2.0236 | 44.75 | 2 | 42.9 | 1.0 | 15.8 | 2.1 |
| 11 1 −1 | 2.0169 | 44.91 | 4 | 137.6 | 21.2 | 27.1 | 12.4 |
| 14 0 −1 | 2.0068 | 45.14 | 2 | 77.0 | 3.3 | 23.8 | 4.7 |
| 12 0 −2 | 1.9785 | 45.83 | 2 | 45.7 | 1.1 | 23.6 | 4.5 |
| 7 1 2 | 1.9630 | 46.21 | 4 | 36.0 | 1.4 | 15.2 | 3.7 |
| 6 0 −3 | 1.9552 | 46.40 | 2 | 40.0 | 0.8 | 24.7 | 4.9 |
| 4 0 3 | 1.9470 | 46.61 | 2 | 48.3 | 1.2 | 28.1 | 6.2 |
| 11 1 1 | 1.9427 | 46.72 | 4 | 65.7 | 4.4 | 35.6 | 20.0 |
| 9 1 −2 | 1.9247 | 47.18 | 4 | 71.2 | 5.1 | 19.2 | 5.7 |
| 14 0 1 | 1.9150 | 47.44 | 2 | 32.5 | 0.5 | 11.6 | 1.0 |
| 8 0 −3 | 1.8574 | 49.00 | 2 | 117.7 | 6.4 | 37.5 | 10.2 |
| 6 0 3 | 1.8476 | 49.28 | 2 | 41.5 | 0.8 | 11.9 | 1.0 |
| 12 0 2 | 1.8342 | 49.67 | 2 | 128.2 | 7.3 | 39.1 | 10.8 |
| 9 1 2 | 1.8218 | 50.02 | 4 | 30.0 | 0.8 | 10.0 | 1.4 |
| 13 1 −1 | 1.8212 | 50.04 | 4 | 110.1 | 10.6 | 39.5 | 21.9 |
| 16 0 0 | 1.8070 | 50.46 | 2 | 94.5 | 3.8 | 31.1 | 6.7 |
| 14 0 −2 | 1.7840 | 51.16 | 2 | 22.9 | 0.2 | 35.9 | 8.7 |
| 11 1 −2 | 1.7837 | 51.17 | 4 | 42.2 | 1.5 | 17.8 | 4.3 |
| 1 1 −3 | 1.7750 | 51.44 | 4 | 229.9 | 43.5 | 70.0 | 65.6 |
| 16 0 −1 | 1.7724 | 51.52 | 2 | 69.2 | 2.0 | 39.2 | 10.3 |
| 3 1 −3 | 1.7629 | 51.82 | 4 | 65.4 | 3.5 | 27.7 | 10.1 |
| 1 1 3 | 1.7605 | 51.89 | 4 | 27.5 | 0.6 | 9.4 | 1.2 |
| 13 1 1 | 1.7564 | 52.02 | 4 | 16.1 | 0.2 | 22.3 | 6.5 |
| 10 0 −3 | 1.7468 | 52.33 | 2 | 33.3 | 0.4 | 19.1 | 2.4 |
| 8 0 3 | 1.7364 | 52.67 | 2 | 68.0 | 1.8 | 30.9 | 6.2 |
| 5 1 −3 | 1.7260 | 53.01 | 4 | 32.6 | 0.8 | 13.8 | 2.4 |
| 3 1 3 | 1.7215 | 53.16 | 4 | 38.3 | 1.1 | 4.2 | 0.2 |
| 0 2 0 | 1.7187 | 53.25 | 2 | 246.1 | 23.0 | 76.6 | 37.1 |
| 2 2 0 | 1.7067 | 53.66 | 4 | 40.9 | 1.2 | 12.5 | 1.9 |
| 16 0 1 | 1.6996 | 53.90 | 2 | 25.8 | 0.2 | 20.4 | 2.6 |
| 11 1 2 | 1.6840 | 54.44 | 4 | 35.4 | 0.9 | 16.9 | 3.5 |
| 15 1 0 | 1.6812 | 54.54 | 4 | 16.1 | 0.2 | 25.4 | 7.9 |
| 4 2 0 | 1.6721 | 54.86 | 4 | 27.2 | 0.5 | 11.3 | 1.5 |
| 5 1 3 | 1.6625 | 55.20 | 4 | 46.9 | 1.5 | 13.0 | 2.0 |
| 14 0 2 | 1.6599 | 55.30 | 2 | 118.3 | 4.9 | 29.5 | 5.2 |
| 0 2 1 | 1.6563 | 55.43 | 4 | 25.3 | 0.4 | 15.5 | 2.9 |
| 15 1 −1 | 1.6512 | 55.61 | 4 | 119.5 | 9.8 | 24.9 | 7.3 |
| 13 1 −2 | 1.6479 | 55.74 | 4 | 33.6 | 0.8 | 9.6 | 1.1 |
| 2 2 1 | 1.6416 | 55.97 | 4 | 83.5 | 4.7 | 38.9 | 17.7 |
| 12 0 −3 | 1.6327 | 56.30 | 2 | 27.7 | 0.3 | 24.5 | 3.5 |
| 10 0 3 | 1.6223 | 56.69 | 2 | 46.8 | 0.7 | 22.2 | 2.8 |
| 4 2 −1 | 1.6218 | 56.71 | 4 | 3.6 | 0.0 | 12.4 | 1.8 |
| 6 2 0 | 1.6188 | 56.83 | 4 | 51.4 | 1.7 | 8.1 | 0.7 |
| 16 0 −2 | 1.6169 | 56.90 | 2 | 105.4 | 3.6 | 27.3 | 4.3 |
| 4 2 1 | 1.6071 | 57.28 | 4 | 20.1 | 0.3 | 11.1 | 1.4 |
| 18 0 0 | 1.6062 | 57.31 | 2 | 71.6 | 1.7 | 25.2 | 3.6 |
| 15 1 1 | 1.5954 | 57.74 | 4 | 120.2 | 9.1 | 33.1 | 12.2 |
| 7 1 3 | 1.5897 | 57.97 | 4 | 41.4 | 1.1 | 16.4 | 3.0 |
| 6 2 −1 | 1.5765 | 58.50 | 4 | 6.5 | 0.0 | 21.3 | 5.0 |
| 6 2 1 | 1.5564 | 59.33 | 4 | 22.5 | 0.3 | 28.1 | 8.4 |
| 13 1 2 | 1.5551 | 59.39 | 4 | 54.2 | 1.7 | 24.2 | 6.2 |
| 2 0 −4 | 1.5538 | 59.44 | 2 | 61.1 | 1.1 | 26.5 | 3.8 |
| 8 2 0 | 1.5522 | 59.51 | 4 | 52.2 | 1.6 | 9.4 | 0.9 |
| 4 0 −4 | 1.5402 | 60.02 | 2 | 53.3 | 0.8 | 20.5 | 2.2 |
| 2 0 4 | 1.5284 | 60.53 | 2 | 59.4 | 1.0 | 15.3 | 1.2 |
| 18 0 1 | 1.5263 | 60.62 | 2 | 66.8 | 1.3 | 35.7 | 6.6 |
| 15 1 −2 | 1.5219 | 60.82 | 4 | 13.2 | 0.1 | 13.2 | 1.8 |
| 8 2 −1 | 1.5177 | 61.00 | 4 | 28.4 | 0.5 | 14.7 | 2.2 |
| 11 1 −3 | 1.5165 | 61.06 | 4 | 82.4 | 3.8 | 20.7 | 4.4 |
| 9 1 3 | 1.5089 | 61.40 | 4 | 60.6 | 2.0 | 12.4 | 1.6 |
| 2 2 −2 | 1.5009 | 61.76 | 4 | 55.0 | 1.6 | 12.2 | 1.5 |
| 4 0 4 | 1.4917 | 62.18 | 2 | 129.3 | 4.5 | 38.2 | 7.3 |
| 2 2 2 | 1.4893 | 62.29 | 4 | 56.3 | 1.7 | 17.6 | 3.1 |
| 4 2 −2 | 1.4829 | 62.59 | 4 | 51.1 | 1.4 | 21.2 | 4.4 |
| 10 2 0 | 1.4774 | 62.85 | 4 | 63.9 | 2.1 | 10.1 | 1.0 |
| 18 0 −2 | 1.4739 | 63.02 | 2 | 65.1 | 1.1 | 9.1 | 0.4 |
| 8 0 −4 | 1.4664 | 63.38 | 2 | 55.9 | 0.8 | 21.7 | 2.3 |
| 4 2 2 | 1.4607 | 63.66 | 4 | 79.1 | 3.2 | 13.2 | 1.7 |
| 17 1 1 | 1.4568 | 63.84 | 4 | 66.9 | 2.3 | 7.2 | 0.5 |
| 6 2 −2 | 1.4506 | 64.15 | 4 | 115.8 | 6.7 | 31.0 | 9.2 |
| 10 2 −1 | 1.4502 | 64.17 | 4 | 19.0 | 0.2 | 10.6 | 1.1 |
| 20 0 0 | 1.4456 | 64.40 | 2 | 128.9 | 4.1 | 24.3 | 2.8 |
| 6 0 4 | 1.4429 | 64.53 | 2 | 85.7 | 1.8 | 37.8 | 6.8 |
| 15 1 2 | 1.4374 | 64.81 | 4 | 20.7 | 0.2 | 27.4 | 7.1 |
| 13 1 −3 | 1.4329 | 65.04 | 4 | 46.8 | 1.1 | 16.1 | 2.4 |
| 20 0 −1 | 1.4328 | 65.04 | 2 | 49.6 | 0.6 | 20.0 | 1.9 |
| 11 1 3 | 1.4252 | 65.43 | 4 | 58.5 | 1.6 | 8.6 | 0.7 |
| 10 2 1 | 1.4244 | 65.47 | 4 | 14.5 | 0.1 | 11.2 | 1.2 |
| 6 2 2 | 1.4197 | 65.72 | 4 | 61.3 | 1.8 | 18.2 | 3.1 |
| 1 1 −4 | 1.4161 | 65.91 | 4 | 44.3 | 0.9 | 20.4 | 3.8 |
| 14 0 3 | 1.4069 | 66.39 | 2 | 47.5 | 0.5 | 31.6 | 4.5 |
| 8 2 −2 | 1.4069 | 66.40 | 4 | 71.4 | 2.4 | 21.9 | 4.4 |
| 1 1 4 | 1.4063 | 66.43 | 4 | 101.6 | 4.8 | 41.0 | 15.2 |
| 12 2 0 | 1.3992 | 66.81 | 4 | 56.6 | 1.5 | 8.9 | 0.7 |
| 19 1 0 | 1.3915 | 67.23 | 4 | 38.1 | 0.7 | 20.9 | 3.9 |
| 8 0 4 | 1.3857 | 67.54 | 2 | 104.7 | 2.5 | 21.8 | 2.1 |
| 12 2 −1 | 1.3783 | 67.95 | 4 | 24.6 | 0.3 | 19.7 | 3.4 |
| 8 2 2 | 1.3696 | 68.45 | 4 | 53.9 | 1.3 | 30.1 | 7.9 |
| 7 1 −4 | 1.3669 | 68.60 | 4 | 27.3 | 0.3 | 10.9 | 1.0 |
| 10 2 −2 | 1.3548 | 69.30 | 4 | 133.5 | 7.6 | 44.3 | 16.8 |
| 12 0 −4 | 1.3523 | 69.45 | 2 | 90.7 | 1.7 | 23.2 | 2.3 |
| 12 2 1 | 1.3518 | 69.48 | 4 | 37.2 | 0.6 | 18.8 | 3.0 |
| 20 0 −2 | 1.3511 | 69.52 | 2 | 63.5 | 0.9 | 16.4 | 1.1 |
| 5 1 4 | 1.3505 | 69.55 | 4 | 3.7 | 0.0 | 20.1 | 3.5 |
| 15 1 −3 | 1.3498 | 69.59 | 4 | 44.3 | 0.8 | 12.9 | 1.4 |

### Limits

As a test, six supercells were drawn from the harmonic phonons' own distribution of displacements, with zero-point motion. This is the rms force that the harmonic constants miss in them, as a share of the whole, at the first of 100, 300 and 600 K where it passes 40%. The test's supercell is smaller than the phonons', and has harmonic constants of its own. A large share need not shift an element's mean frequency much.

| T (K) | All atoms of S364 | S | V | Fe | Te |
| --- | --- | --- | --- | --- | --- |
| 600 | 35% | 33% | 40% | 34% | 37% |

Texture, absorption, anomalous scattering and diffuse scattering are left out. The neutron pattern is the nuclei's alone, with no magnetic lines. For V in S364 40% of the rms force isn't harmonic at 600 K, so that element's motion is rough from there. No separate long-range electric term is added to the phonons, so the splitting of longitudinal from transverse optical modes is missing at Γ and rough near it. Fluorescence from Fe would raise the background at this wavelength (copper Kα₁).

## Local structure and the atoms' vibrations of polymorph S364

The phonons here are calculated in the learned interatomic potential that was used for the structure search.

Total scattering and X-ray absorption fine structure see distances between atoms, blurred by vibration. Neighbours tend to move together, so the blur is less than their separate motions would give. For two atoms joined by the unit vector d, the mean square relative displacement is σ² = d·U₁·d + d·U₂·d − 2⟨(d·u₁)(d·u₂)⟩, where U is an atom's own mean square displacement and the last term is summed over all the phonons with their phases.

### Polymorph S364

The phonons are the learned potential's, from a supercell of 2244 atoms and a mesh of 20×10×4 wave vectors. Distances are those of its static structure, with no thermal expansion.

#### Near contacts

Each row is a set of contacts that symmetry makes equal, in the first shell of its two elements. Two elements are listed if their shortest distance is within 1.25 times the larger of their nearest-neighbour distances. A shell ends at the widest gap in their distances that begins within 1.35 times the shortest. σ² is in Å². The last column is the share of the two atoms' separate motion at 300 K that their moving together removes.

| Pair | Length (Å) | In the primitive cell | σ² at 20 K | σ² at 100 K | σ² at 200 K | σ² at 300 K | σ² at 450 K | σ² at 600 K | Correlation |
| --- | --- | --- | --- | --- | --- | --- | --- | --- | --- |
| V–S | 2.316 | 1 | 0.0027 | 0.0028 | 0.0035 | 0.0045 | 0.0062 | 0.0080 | 70% |
| V–S | 2.343 | 2 | 0.0030 | 0.0032 | 0.0042 | 0.0056 | 0.0078 | 0.0101 | 68% |
| V–S | 2.343 | 2 | 0.0027 | 0.0028 | 0.0035 | 0.0045 | 0.0062 | 0.0080 | 66% |
| V–S | 2.393 | 1 | 0.0032 | 0.0035 | 0.0046 | 0.0062 | 0.0087 | 0.0114 | 55% |
| V–S | 2.494 | 2 | 0.0038 | 0.0044 | 0.0064 | 0.0087 | 0.0126 | 0.0165 | 44% |
| V–S | 2.494 | 2 | 0.0034 | 0.0038 | 0.0052 | 0.0070 | 0.0099 | 0.0130 | 49% |
| V–S | 2.503 | 1 | 0.0033 | 0.0037 | 0.0051 | 0.0068 | 0.0097 | 0.0127 | 44% |
| V–S | 2.593 | 1 | 0.0037 | 0.0043 | 0.0061 | 0.0083 | 0.0120 | 0.0157 | 42% |
| Fe–S | 2.142 | 1 | 0.0021 | 0.0021 | 0.0024 | 0.0029 | 0.0039 | 0.0049 | 81% |
| Fe–S | 2.165 | 1 | 0.0021 | 0.0021 | 0.0023 | 0.0028 | 0.0037 | 0.0047 | 80% |
| Fe–S | 2.193 | 2 | 0.0024 | 0.0025 | 0.0029 | 0.0037 | 0.0050 | 0.0064 | 78% |
| Fe–S | 2.210 | 2 | 0.0025 | 0.0026 | 0.0031 | 0.0040 | 0.0054 | 0.0070 | 76% |
| Fe–S | 2.237 | 1 | 0.0027 | 0.0028 | 0.0035 | 0.0045 | 0.0063 | 0.0081 | 68% |
| Fe–S | 2.238 | 2 | 0.0028 | 0.0029 | 0.0036 | 0.0046 | 0.0064 | 0.0083 | 73% |
| Fe–S | 2.247 | 1 | 0.0028 | 0.0029 | 0.0036 | 0.0047 | 0.0066 | 0.0085 | 69% |
| Fe–S | 2.287 | 1 | 0.0026 | 0.0028 | 0.0034 | 0.0044 | 0.0061 | 0.0079 | 65% |
| Fe–S | 2.309 | 1 | 0.0028 | 0.0030 | 0.0038 | 0.0049 | 0.0069 | 0.0089 | 74% |
| Fe–S | 2.319 | 1 | 0.0032 | 0.0035 | 0.0047 | 0.0063 | 0.0088 | 0.0115 | 55% |
| Fe–S | 2.326 | 2 | 0.0030 | 0.0033 | 0.0043 | 0.0057 | 0.0081 | 0.0105 | 61% |
| Fe–S | 2.351 | 2 | 0.0030 | 0.0033 | 0.0044 | 0.0058 | 0.0082 | 0.0107 | 66% |
| Fe–S | 2.541 | 2 | 0.0041 | 0.0050 | 0.0076 | 0.0107 | 0.0155 | 0.0204 | 35% |
| Fe–S | 2.628 | 1 | 0.0042 | 0.0054 | 0.0084 | 0.0119 | 0.0173 | 0.0228 | 30% |
| V–Fe | 2.676 | 1 | 0.0027 | 0.0032 | 0.0045 | 0.0062 | 0.0089 | 0.0117 | 44% |
| V–Fe | 2.711 | 2 | 0.0033 | 0.0040 | 0.0061 | 0.0085 | 0.0124 | 0.0164 | 39% |
| V–Fe | 2.954 | 2 | 0.0044 | 0.0062 | 0.0104 | 0.0149 | 0.0220 | 0.0291 | 18% |
| V–Fe | 2.993 | 1 | 0.0039 | 0.0051 | 0.0083 | 0.0118 | 0.0173 | 0.0228 | 25% |
| Fe–Fe | 2.554 | 2 | 0.0024 | 0.0027 | 0.0039 | 0.0052 | 0.0075 | 0.0098 | 55% |
| Fe–Fe | 2.639 | 2 | 0.0026 | 0.0030 | 0.0042 | 0.0058 | 0.0083 | 0.0108 | 53% |
| Fe–Te | 2.576 | 1 | 0.0020 | 0.0024 | 0.0035 | 0.0049 | 0.0070 | 0.0092 | 61% |
| Fe–Te | 2.584 | 2 | 0.0022 | 0.0025 | 0.0037 | 0.0052 | 0.0075 | 0.0099 | 66% |
| Fe–Te | 2.629 | 1 | 0.0022 | 0.0026 | 0.0039 | 0.0054 | 0.0079 | 0.0104 | 58% |
| Fe–Te | 2.669 | 2 | 0.0025 | 0.0032 | 0.0050 | 0.0071 | 0.0104 | 0.0137 | 58% |

Where a shell is narrow, a measurement sees its thermal σ² and the static variance of its lengths added together. By kind, and split at any gap of over 0.2 Å, these are:

| Pair | Contacts in the primitive cell | Mean length (Å) | Static variance (Å²) | Thermal σ² at 20 K (Å²) | At 300 K | Range of lengths (Å) | Range of σ² at 300 K |
| --- | --- | --- | --- | --- | --- | --- | --- |
| V–S | 12 | 2.429 | 0.0077 | 0.0032 | 0.0064 | 2.316 to 2.593 | 0.0045 to 0.0087 |
| Fe–S | 20 | 2.303 | 0.0164 | 0.0029 | 0.0056 | 2.142 to 2.628 | 0.0028 to 0.0119 |
| V–Fe from 2.68 Å | 3 | 2.699 | 0.0003 | 0.0031 | 0.0078 | 2.676 to 2.711 | 0.0062 to 0.0085 |
| V–Fe from 2.95 Å | 3 | 2.967 | 0.0003 | 0.0043 | 0.0139 | 2.954 to 2.993 | 0.0118 to 0.0149 |
| Fe–Fe | 4 | 2.596 | 0.0018 | 0.0025 | 0.0055 | 2.554 to 2.639 | 0.0052 to 0.0058 |
| Fe–Te | 6 | 2.618 | 0.0016 | 0.0023 | 0.0058 | 2.576 to 2.669 | 0.0049 to 0.0071 |

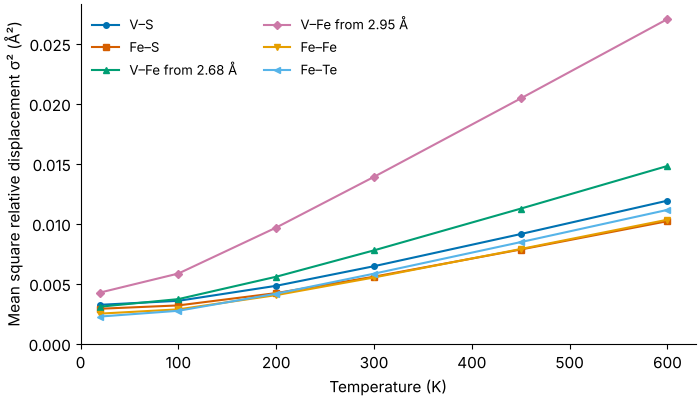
The mean σ² of each kind of near contact in S364. A stiff bond has a small value that rises slowly.

#### Pair distribution

Every pair within 13.5 Å adds a Gaussian of variance σ² at its distance. With ρᵢⱼ(r) the pairs of two elements per Å and per atom, each counted from both of its atoms, ρ the atoms per Å³ and w an element's weight, G(r) = Σ wᵢ·wⱼ·ρᵢⱼ(r)/(⟨w⟩²·r) − 4πr·ρ. Here ρ = 1/17.047. For X-rays w is taken as the atomic number, and for neutrons it is the natural element's scattering length in pymatgen's table. That length is negative for V, whose pairs with the other elements give negative peaks. At 300 K, in 1/Å²:

| r (Å) | X-rays | neutrons |
| --- | --- | --- |
| 1.20 | −0.88 | −0.88 |
| 1.30 | −0.96 | −0.96 |
| 1.40 | −1.03 | −1.03 |
| 1.50 | −1.11 | −1.11 |
| 1.60 | −1.18 | −1.18 |
| 1.70 | −1.25 | −1.25 |
| 1.80 | −1.33 | −1.33 |
| 1.90 | −1.40 | −1.40 |
| 2.00 | −1.45 | −1.44 |
| 2.10 | −0.77 | −0.27 |
| 2.20 | 1.07 | 2.53 |
| 2.30 | 1.43 | 1.82 |
| 2.40 | 0.51 | 0.05 |
| 2.50 | 1.31 | 1.94 |
| 2.60 | 3.16 | 4.86 |
| 2.70 | 1.07 | 1.47 |
| 2.80 | −1.16 | −1.53 |
| 2.90 | −1.69 | −2.15 |
| 3.00 | −1.69 | −2.16 |
| 3.10 | −1.48 | −1.82 |
| 3.20 | −0.15 | −0.59 |
| 3.30 | 2.53 | 1.68 |
| 3.40 | 3.45 | 2.41 |
| 3.50 | 2.25 | 0.99 |
| 3.60 | 1.20 | −0.20 |
| 3.70 | −0.39 | −1.27 |
| 3.80 | −1.65 | −1.70 |
| 3.90 | −1.31 | −0.48 |
| 4.00 | −0.20 | 1.30 |
| 4.10 | 0.16 | 1.39 |
| 4.20 | 0.01 | 0.34 |
| 4.30 | −0.29 | −0.36 |
| 4.40 | −0.84 | −0.83 |
| 4.50 | −0.96 | −0.96 |
| 4.60 | −0.94 | −1.29 |
| 4.70 | −0.79 | −1.47 |
| 4.80 | −0.08 | −0.95 |
| 4.90 | 0.01 | −0.81 |
| 5.00 | −1.09 | −1.32 |
| 5.10 | −1.41 | −0.83 |
| 5.20 | −0.50 | 0.53 |
| 5.30 | 0.33 | 1.64 |
| 5.40 | 0.45 | 1.85 |
| 5.50 | 0.00 | 0.70 |
| 5.60 | 0.15 | 0.26 |
| 5.70 | 1.16 | 0.79 |
| 5.80 | 1.88 | 0.59 |
| 5.90 | 1.96 | 0.09 |
| 6.00 | 1.34 | −0.08 |
| 6.10 | 0.24 | −0.24 |
| 6.20 | −0.70 | −0.69 |
| 6.30 | −1.14 | −0.97 |
| 6.40 | −1.04 | −0.77 |
| 6.50 | −0.43 | −0.35 |
| 6.60 | 0.44 | 0.20 |
| 6.70 | 1.17 | 0.68 |
| 6.80 | 1.16 | 0.97 |
| 6.90 | 0.82 | 1.43 |
| 7.00 | 0.55 | 1.85 |
| 7.10 | 0.21 | 1.50 |
| 7.20 | 0.07 | 0.66 |
| 7.30 | 0.03 | 0.10 |
| 7.40 | −0.12 | 0.19 |
| 7.50 | −0.41 | 0.44 |
| 7.60 | −0.78 | 0.48 |
| 7.70 | −1.02 | 0.18 |
| 7.80 | −0.89 | −0.35 |
| 7.90 | −0.56 | −0.69 |
| 8.00 | −0.36 | −0.90 |

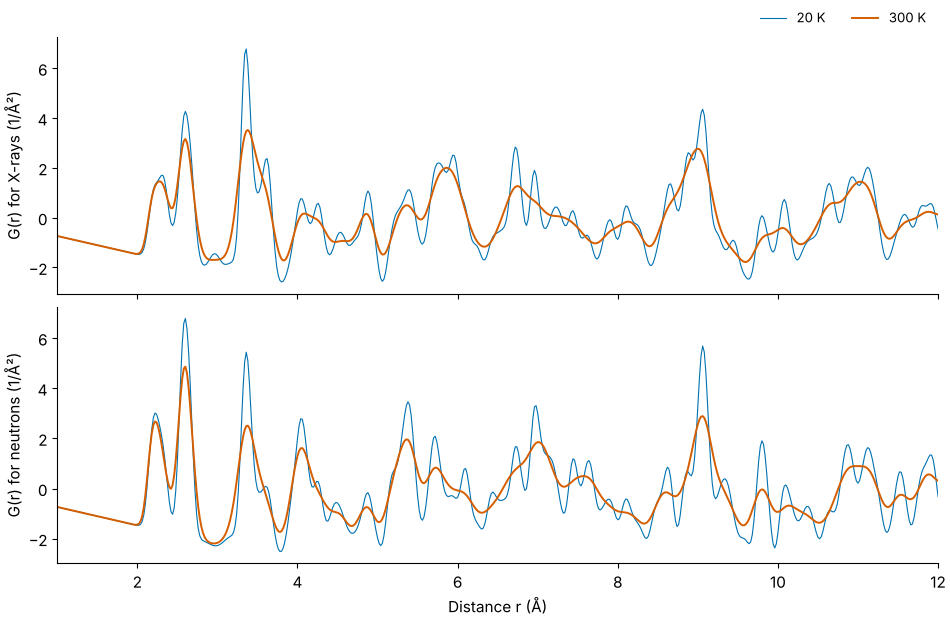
The reduced pair distribution function of S364 at 20 and 300 K, weighted for X-rays and for neutrons. The peaks' widths come from harmonic vibration alone, with no instrument's blur.

#### Kinetic energies and isotopes

An atom's kinetic energy K is half of its share of every mode's energy, and its mean force constant is its mass times its mean square angular frequency. K exceeds the classical 3kT/2 by an amount that, when hot, goes as the force constant over the mass, so among one element's sites the stiffest draws the heavy isotopes most. Modes too soft to count elsewhere are given their classical energy here. For a nominal isotope one unit heavier than the element's mean mass m, whether or not it has one, ln β = (K/kT − 3/2)/(m + 1), to first order in the mass. For the first site below at 300 K that is (44.572/25.852 − 1.5)/(32.06 + 1) = 6.78×10⁻³. Between two phases at equilibrium the difference of their 1000 ln β is the vibrational part of the fractionation, per thousand. In the heaviest elements the nucleus's size matters more.

| Element | Atoms | Nearest neighbour (Å) | K at 20 K (meV) | K at 300 K | K at 600 K | Force constant (N/m) | 1000 ln β at 300 K | At 600 K |
| --- | --- | --- | --- | --- | --- | --- | --- | --- |
| S | 1 | 2.210 | 24.959 | 44.572 | 80.540 | 153 | 6.78 | 1.75 |
| S | 1 | 2.165 | 24.855 | 44.692 | 80.614 | 157 | 6.92 | 1.79 |
| S | 1 | 2.494 | 22.701 | 43.334 | 79.881 | 119 | 5.33 | 1.36 |
| S | 1 | 2.309 | 26.313 | 45.074 | 80.799 | 167 | 7.37 | 1.90 |
| S | 1 | 2.193 | 25.692 | 44.882 | 80.703 | 162 | 7.14 | 1.84 |
| S | 1 | 2.142 | 24.072 | 44.343 | 80.427 | 148 | 6.51 | 1.68 |
| S | 1 | 2.287 | 25.564 | 44.708 | 80.605 | 156 | 6.94 | 1.78 |
| S | 1 | 2.326 | 24.051 | 43.908 | 80.181 | 134 | 6.00 | 1.54 |
| V | 1 | 2.343 | 17.669 | 41.908 | 79.154 | 130 | 2.33 | 0.60 |
| V | 1 | 2.316 | 18.896 | 42.358 | 79.389 | 149 | 2.67 | 0.68 |
| Fe | 1 | 2.165 | 21.617 | 43.605 | 80.049 | 223 | 3.28 | 0.85 |
| Fe | 1 | 2.309 | 14.591 | 40.982 | 78.677 | 100 | 1.50 | 0.38 |
| Fe | 1 | 2.238 | 19.517 | 42.412 | 79.409 | 165 | 2.47 | 0.63 |
| Fe | 1 | 2.142 | 22.249 | 43.881 | 80.194 | 236 | 3.47 | 0.90 |
| Fe | 1 | 2.287 | 19.634 | 42.414 | 79.409 | 165 | 2.47 | 0.63 |
| Te | 1 | 2.576 | 9.806 | 39.704 | 78.022 | 94 | 0.28 | 0.07 |
| Te | 1 | 2.584 | 10.460 | 39.849 | 78.095 | 109 | 0.32 | 0.08 |

### Limits

As a test, six supercells were drawn from the harmonic phonons' own distribution of displacements, with zero-point motion. This is the rms force that the harmonic constants miss in them, as a share of the whole, at the first of 100, 300 and 600 K where it passes 40%. The test's supercell is smaller than the phonons', and has harmonic constants of its own. A large share need not shift an element's mean frequency much.

| T (K) | All atoms of S364 | S | V | Fe | Te |
| --- | --- | --- | --- | --- | --- |
| 600 | 35% | 33% | 40% | 34% | 37% |

The motion is harmonic, so the peaks are symmetric. These values have no error bar of their own. The potential has no spins, so magnetic order, its heat capacity and its coupling to the lattice are left out. For V in S364 40% of the rms force isn't harmonic at 600 K, so that element's motion is rough from there. No separate long-range electric term is added to the phonons, so the splitting of longitudinal from transverse optical modes is missing at Γ and rough near it.
